# Simulated properties of NaCr3Cl8O, polymorph S54

The nominal charges in NaCr3Cl8O are Na +1, Cr +3, Cl -1 and O -2. A structure search gave the polymorphs and their orderings their names. “The learned potential” is the interatomic potential of that search. These logs supplement a report on the compound, whose other calculations supply the inputs that aren't derived here.

S54, an ordered state, as relaxed in r²SCAN+rVV10 with no U, in fractional coordinates:
P1; a 6.062, b 6.076, c 15.242, α 79.7, β 88.7, γ 79.0
Na 0.555 0.523 0.323
Na 0.061 0.688 0.995
Cr 0.961 0.379 0.773
Cr 0.977 0.062 0.426
Cr 0.971 0.509 0.545
Cr 0.972 0.145 0.223
Cr 0.466 0.309 0.893
Cr 0.470 0.203 0.096
Cl 0.193 0.977 0.105
Cl 0.738 0.250 0.526
Cl 0.195 0.780 0.545
Cl 0.745 0.782 0.438
Cl 0.204 0.331 0.440
Cl 0.759 0.650 0.660
Cl 0.172 0.240 0.658
Cl 0.210 0.879 0.325
Cl 0.702 0.920 0.212
Cl 0.245 0.390 0.202
Cl 0.231 0.601 0.794
Cl 0.690 0.154 0.773
Cl 0.745 0.424 0.117
Cl 0.672 0.004 0.993
Cl 0.187 0.095 0.877
Cl 0.745 0.539 0.884
O 0.348 0.405 0.996
O 0.841 0.241 0.323
Na has 5 or 6 Cl/O at 2.19–3.02 Å (uncounted ones from 3.11); Cr has 6 Cl/O at 1.85–2.48 Å.
By those neighbours, no two Na share an anion; the Cr polyhedra share edges with one another and form a three-dimensional network. All the bonds between cations and anions together form a three-dimensional network.

A calculation below may use another cell or other axes, or relax the structure again.

## Thermal expansion and heat capacity of polymorph S54

The phonons here are calculated in the learned interatomic potential that was used for the structure search.

A harmonic crystal doesn't expand. A real one does because its frequencies change with strain, so that straining it can lower the phonons' free energy at the cost of some elastic energy. Two routes are taken. The first expands to first order about the static structure, which gives every direction. The second finds the least of the free energy over several volumes, which also gives the bulk modulus against temperature, but it keeps the static shape of the cell at each volume. Neither includes the change of frequency that the phonons' own amplitudes bring.

### Polymorph S54

The structure (P1, 26 atoms) was taken from DFT and relaxed again in the learned potential, since phonons need a structure at rest in the forces that are used. Its volume went from 20.855 to 20.763 Å³ per atom, a change of −0.4%, and the furthest that an atom moved within the cell was 0.023 Å. The conventional cell is then a = 6.046, b = 6.064 and c = 15.237 Å, with α = 79.7°, β = 88.7° and γ = 79.1°.

The force constants come from moving each of the 26 atoms of the primitive cell by ±0.02 Å along three axes, in a supercell of 234 atoms whose shortest repeat is 18.1 Å. On a mesh of 12×12×4 wave vectors, which avoids Γ, the frequencies reach 19.82 THz and average 6.88 THz. The lowest is 0.20 THz, so none is imaginary.

The mesh's modes are spread as follows, per atom of the crystal. Each mode is divided among the elements by their shares of its kinetic energy.

| Frequency (THz) | All | O | Na | Cl | Cr |
| --- | --- | --- | --- | --- | --- |
| 0.00 to 0.66 | 0.0089 | 0.0002 | 0.0003 | 0.0056 | 0.0028 |
| 0.66 to 1.32 | 0.0433 | 0.0012 | 0.0022 | 0.0270 | 0.0130 |
| 1.32 to 1.98 | 0.1604 | 0.0028 | 0.0492 | 0.0767 | 0.0317 |
| 1.98 to 2.64 | 0.1719 | 0.0033 | 0.0470 | 0.0909 | 0.0308 |
| 2.64 to 3.30 | 0.1940 | 0.0032 | 0.0398 | 0.1234 | 0.0277 |
| 3.30 to 3.97 | 0.2087 | 0.0037 | 0.0142 | 0.1619 | 0.0289 |
| 3.97 to 4.63 | 0.2270 | 0.0046 | 0.0060 | 0.1849 | 0.0316 |
| 4.63 to 5.29 | 0.1844 | 0.0047 | 0.0045 | 0.1360 | 0.0393 |
| 5.29 to 5.95 | 0.1353 | 0.0041 | 0.0062 | 0.0872 | 0.0378 |
| 5.95 to 6.61 | 0.1265 | 0.0034 | 0.0149 | 0.0743 | 0.0339 |
| 6.61 to 7.27 | 0.1836 | 0.0062 | 0.0187 | 0.1377 | 0.0210 |
| 7.27 to 7.93 | 0.2559 | 0.0140 | 0.0055 | 0.2191 | 0.0173 |
| 7.93 to 8.59 | 0.2491 | 0.0343 | 0.0117 | 0.1850 | 0.0180 |
| 8.59 to 9.25 | 0.1623 | 0.0032 | 0.0010 | 0.1148 | 0.0432 |
| 9.25 to 9.91 | 0.1709 | 0.0052 | 0.0036 | 0.0828 | 0.0793 |
| 9.91 to 10.57 | 0.1417 | 0.0058 | 0.0043 | 0.0567 | 0.0749 |
| 10.57 to 11.23 | 0.1445 | 0.0034 | 0.0009 | 0.0536 | 0.0866 |
| 11.23 to 11.90 | 0.0777 | 0.0020 | 0.0002 | 0.0276 | 0.0479 |
| 17.84 to 18.50 | 0.0769 | 0.0607 | 0.0008 | 0.0004 | 0.0151 |
| 18.50 to 19.16 | 0.0246 | 0.0208 | 0.0000 | 0.0002 | 0.0036 |
| 19.16 to 19.83 | 0.0524 | 0.0440 | 0.0000 | 0.0004 | 0.0079 |

#### Heat capacity and entropy

With x = hν/kT, a mode adds k·x²eˣ/(eˣ − 1)² to the heat capacity, k[x/(eˣ − 1) − ln(1 − e⁻ˣ)] to the entropy, and hν/2 + kT ln(1 − e⁻ˣ) to the free energy. These are averaged over the mesh, and given per atom. The mean square frequency is 62.97 THz², which corresponds to a Debye temperature of (h/k)·√(5⟨ν²⟩/3) = 492 K.

| T (K) | Free energy (meV) | Energy (meV) | Entropy (k) | Cv (k) | Cv (J/(g K)) |
| --- | --- | --- | --- | --- | --- |
| 0 | 42.68 | 42.68 | 0.0000 | 0.0000 | 0.0000 |
| 30 | 42.60 | 42.90 | 0.1175 | 0.2718 | 0.0614 |
| 40 | 42.45 | 43.21 | 0.2202 | 0.4525 | 0.1022 |
| 50 | 42.21 | 43.68 | 0.3412 | 0.6397 | 0.1445 |
| 75 | 41.11 | 45.56 | 0.6882 | 1.0961 | 0.2476 |
| 100 | 39.23 | 48.36 | 1.0594 | 1.4900 | 0.3365 |
| 125 | 36.55 | 51.92 | 1.4267 | 1.8003 | 0.4066 |
| 150 | 33.10 | 56.06 | 1.7768 | 2.0363 | 0.4599 |
| 200 | 24.05 | 65.58 | 2.4099 | 2.3517 | 0.5311 |
| 250 | 12.46 | 76.15 | 2.9566 | 2.5408 | 0.5738 |
| 300 | −1.33 | 87.37 | 3.4312 | 2.6605 | 0.6009 |
| 350 | −17.03 | 99.02 | 3.8477 | 2.7401 | 0.6189 |
| 400 | −34.42 | 110.95 | 4.2175 | 2.7954 | 0.6313 |
| 450 | −53.32 | 123.09 | 4.5491 | 2.8350 | 0.6403 |
| 500 | −73.58 | 135.37 | 4.8494 | 2.8644 | 0.6469 |
| 600 | −117.70 | 160.24 | 5.3755 | 2.9040 | 0.6559 |
| 700 | −166.00 | 185.38 | 5.8251 | 2.9286 | 0.6614 |
| 800 | −217.92 | 210.69 | 6.2173 | 2.9449 | 0.6651 |
| 900 | −273.03 | 236.11 | 6.5648 | 2.9562 | 0.6677 |
| 1000 | −330.96 | 261.63 | 6.8767 | 2.9644 | 0.6695 |

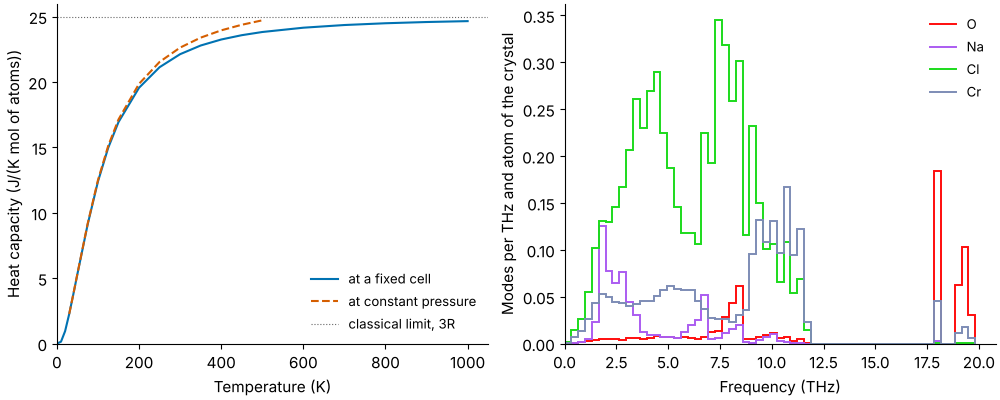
The lattice's heat capacity in S54 (left), and the density of the phonons from which it comes, divided among the elements by their shares of each mode's kinetic energy (right). The curve at constant pressure ends before the strain from warming passes 1.7% in the mean or 3% in one direction.

#### Stiffness

The cell was strained by ±0.6% in each of the six Voigt directions, with shears as engineering strains, and its atoms were relaxed each time. x, y and z are the Cartesian axes in which the conventional cell's unit vectors are a = (1.000, 0.000, 0.000), b = (0.189, 0.982, 0.000), c = (0.022, 0.177, 0.984). Stresses are in GPa, and positive in tension.

| Strain | xx | yy | zz | yz | xz | xy | Energy (meV/atom) | Largest shift (Å) |
| --- | --- | --- | --- | --- | --- | --- | --- | --- |
| +xx | 0.369 | 0.090 | 0.117 | 0.002 | 0.014 | −0.020 | 0.144 | 0.011 |
| −xx | −0.383 | −0.096 | −0.122 | −0.002 | −0.016 | 0.020 | 0.148 | 0.011 |
| +yy | 0.090 | 0.296 | 0.098 | 0.024 | 0.004 | −0.003 | 0.119 | 0.013 |
| −yy | −0.096 | −0.311 | −0.103 | −0.025 | −0.004 | 0.004 | 0.123 | 0.013 |
| +zz | 0.118 | 0.098 | 0.492 | −0.006 | −0.001 | 0.016 | 0.195 | 0.012 |
| −zz | −0.122 | −0.103 | −0.508 | 0.007 | 0.001 | −0.016 | 0.199 | 0.012 |
| +yz | 0.002 | 0.023 | −0.007 | 0.072 | 0.015 | 0.003 | 0.031 | 0.012 |
| −yz | −0.002 | −0.027 | 0.006 | −0.072 | −0.015 | −0.004 | 0.031 | 0.012 |
| +xz | 0.014 | 0.004 | −0.001 | 0.015 | 0.101 | −0.001 | 0.042 | 0.013 |
| −xz | −0.018 | −0.004 | 0.000 | −0.015 | −0.102 | 0.001 | 0.042 | 0.013 |
| +xy | −0.020 | −0.005 | 0.016 | 0.004 | −0.001 | 0.052 | 0.020 | 0.010 |
| −xy | 0.019 | 0.002 | −0.016 | −0.004 | 0.001 | −0.050 | 0.023 | 0.010 |

Each column of the stiffness is the difference between two such stresses over 0.012. So C₁₁ = (0.369 − (−0.383))/0.012 = 62.7 GPa. Making the matrix symmetric and giving it the relaxed structure's symmetry changes no entry by more than 0.1 GPa.

| C (GPa) | xx | yy | zz | yz | xz | xy |
| --- | --- | --- | --- | --- | --- | --- |
| xx | 62.7 | 15.5 | 20.0 | 0.3 | 2.6 | −3.3 |
| yy | 15.5 | 50.6 | 16.7 | 4.1 | 0.6 | −0.6 |
| zz | 20.0 | 16.7 | 83.3 | −1.0 | −0.1 | 2.7 |
| yz | 0.3 | 4.1 | −1.0 | 12.0 | 2.5 | 0.6 |
| xz | 2.6 | 0.6 | −0.1 | 2.5 | 16.9 | −0.2 |
| xy | −3.3 | −0.6 | 2.7 | 0.6 | −0.2 | 8.5 |

Its least eigenvalue is 7.9 GPa, so it resists every strain. Its inverse is the compliance S, and one over the sum of S's upper left nine entries is the static bulk modulus under even pressure, 31.5 GPa.

#### Grüneisen parameters

The force constants were calculated again in each of the twelve strained cells. A mode with eigenvector e and angular frequency ω then has γᵢ = −⟨e|∂D/∂εᵢ|e⟩/(2ω²) = −∂ln ω/∂εᵢ, where D is the dynamical matrix, and its volume parameter is the mean of γ along x, y and z. The optical modes at Γ are these. Modes within 0.005 THz share their mean. No separate long-range electric term is added to the phonons, so the splitting of longitudinal from transverse optical modes is missing at Γ and rough near it.

| Mode | THz | Mostly | γ xx | γ yy | γ zz | γ volume |
| --- | --- | --- | --- | --- | --- | --- |
| 4 | 1.23 | Cl 68% | 0.99 | 2.32 | −0.19 | 1.04 |
| 5 | 1.28 | Cl 70% | 2.33 | 0.75 | −1.06 | 0.67 |
| 6 | 1.72 | Cl 53% | 2.01 | 1.06 | 1.14 | 1.40 |
| 7 | 1.83 | Cl 66% | 1.47 | 1.78 | 1.06 | 1.44 |
| 8 | 1.96 | Na 76% | 2.60 | 2.36 | 3.16 | 2.70 |
| 9 | 2.14 | Na 84% | 4.17 | 0.72 | 4.80 | 3.23 |
| 10 | 2.44 | Na 64% | 2.30 | 1.08 | 1.97 | 1.79 |
| 11 | 2.83 | Cl 56% | 1.25 | 1.58 | 1.80 | 1.54 |
| 12 | 3.02 | Cl 73% | 1.77 | 1.09 | 1.37 | 1.41 |
| 13 | 3.08 | Cl 87% | 1.42 | 0.95 | 0.80 | 1.06 |
| 14 | 3.15 | Cl 61% | 0.47 | 0.52 | 1.89 | 0.96 |
| 15 | 3.18 | Cl 61% | 1.51 | 1.55 | 1.44 | 1.50 |
| 16 | 3.31 | Cl 63% | 1.59 | 1.44 | 1.51 | 1.51 |
| 17 | 3.43 | Cl 87% | 1.23 | 1.03 | 0.84 | 1.03 |
| 18 | 3.49 | Cl 71% | 0.64 | 0.70 | 1.65 | 1.00 |
| 19 | 3.53 | Cl 67% | 1.07 | 0.92 | 1.64 | 1.21 |
| 20 | 3.86 | Cl 75% | 0.53 | 0.59 | 1.26 | 0.79 |
| 21 | 4.03 | Cl 78% | 0.94 | 0.86 | 0.59 | 0.80 |
| 22 | 4.23 | Cl 96% | 1.76 | 0.92 | 0.13 | 0.94 |
| 23 | 4.26 | Cl 85% | 0.94 | 0.60 | 0.78 | 0.77 |
| 24 | 4.33 | Cl 95% | 1.37 | 1.18 | 0.63 | 1.06 |
| 25 | 4.34 | Cl 79% | 0.99 | 0.73 | 0.98 | 0.90 |
| 26 | 4.63 | Cl 88% | 0.85 | 0.55 | 0.19 | 0.53 |
| 27 | 4.68 | Cl 91% | 0.89 | 0.91 | 1.08 | 0.96 |
| 28 | 4.85 | Cl 67% | 0.65 | 0.31 | 0.79 | 0.58 |
| 29 | 4.99 | Cl 74% | 0.70 | 0.31 | 0.81 | 0.61 |
| 30 | 5.14 | Cl 70% | 0.38 | 0.32 | 0.88 | 0.53 |
| 31 | 5.29 | Cl 87% | 0.77 | 0.49 | 0.95 | 0.74 |
| 32 | 5.31 | Cl 64% | 0.47 | 0.07 | 0.61 | 0.38 |
| 33 | 5.59 | Cl 61% | 0.27 | 0.27 | −0.06 | 0.16 |
| 34 | 5.85 | Cl 51% | 0.36 | 0.31 | 0.63 | 0.44 |
| 35 | 5.99 | Cl 73% | 0.63 | 0.63 | 0.68 | 0.65 |
| 36 | 6.05 | Cl 57% | 0.33 | 0.52 | 0.31 | 0.39 |
| 37 | 6.46 | Cl 55% | 0.03 | 0.29 | 0.42 | 0.25 |
| 38 | 6.57 | Cl 51% | 1.23 | 1.39 | 1.07 | 1.23 |
| 39 | 6.71 | Cl 88% | 0.56 | 0.46 | 1.14 | 0.72 |
| 40 | 6.88 | Cl 63% | 0.67 | 1.17 | 1.06 | 0.97 |
| 41 | 6.94 | Cl 70% | 0.99 | 0.65 | 1.49 | 1.04 |
| 42 | 7.05 | Cl 79% | 0.73 | 0.70 | 1.49 | 0.97 |
| 43 | 7.31 | Cl 94% | 0.76 | 0.68 | 1.12 | 0.85 |
| 44 | 7.32 | Cl 86% | 0.72 | 0.67 | 1.08 | 0.82 |
| 45 | 7.46 | Cl 93% | 0.75 | 0.67 | 0.98 | 0.80 |
| 46 | 7.52 | Cl 91% | 0.76 | 0.64 | 0.81 | 0.73 |
| 47 | 7.67 | Cl 89% | 1.13 | 0.61 | 0.85 | 0.86 |
| 48 | 7.74 | Cl 81% | 0.67 | 0.72 | 1.19 | 0.86 |
| 49 | 7.76 | Cl 90% | 1.40 | 0.64 | 0.53 | 0.86 |
| 50 | 7.78 | Cl 88% | 0.68 | 1.51 | 0.49 | 0.89 |
| 51 | 8.04 | Cl 49% | 0.57 | 0.32 | 0.73 | 0.54 |
| 52 | 8.26 | Cl 82% | 1.06 | 0.73 | 0.78 | 0.86 |
| 53 | 8.28 | Cl 70% | 1.45 | 0.95 | 0.83 | 1.07 |
| 54 | 8.39 | Cl 68% | 0.81 | 1.07 | 0.76 | 0.88 |
| 55 | 8.41 | Cl 50% | 0.47 | 0.58 | 0.73 | 0.59 |
| 56 | 8.53 | Cl 46% | 1.28 | 1.57 | 0.90 | 1.25 |
| 57 | 8.84 | Cl 56% | 0.92 | 0.96 | 1.22 | 1.03 |
| 58 | 8.99 | Cl 84% | 0.64 | 0.66 | 0.85 | 0.71 |
| 59 | 9.04 | Cl 84% | 0.71 | 0.46 | 0.74 | 0.64 |
| 60 | 9.15 | Cl 73% | 0.80 | 0.66 | 0.71 | 0.72 |
| 61 | 9.25 | Cl 52% | 0.96 | 0.75 | 0.66 | 0.79 |
| 62 | 9.34 | Cl 54% | 1.32 | 0.68 | 0.53 | 0.84 |
| 63 | 9.41 | Cl 54% | 0.83 | 0.68 | 0.65 | 0.72 |
| 64 | 9.60 | Cl 64% | 0.94 | 0.74 | 0.49 | 0.72 |
| 65 | 9.85 | Cr 51% | 0.81 | 0.66 | 0.59 | 0.69 |
| 66 | 9.98 | Cr 56% | 0.67 | 0.76 | 0.61 | 0.68 |
| 67 | 10.17 | Cr 56% | 0.70 | 0.48 | 0.76 | 0.64 |
| 68 | 10.35 | Cr 57% | 0.53 | 0.65 | 0.86 | 0.68 |
| 69 | 10.49 | Cr 58% | 0.79 | 0.39 | 0.50 | 0.56 |
| 70 | 10.78 | Cr 57% | 0.41 | 0.63 | 0.68 | 0.57 |
| 71 | 10.85 | Cr 57% | 0.52 | 0.50 | 0.73 | 0.58 |
| 72 | 11.17 | Cr 63% | 0.60 | 0.40 | 0.74 | 0.58 |
| 73 | 11.32 | Cr 63% | 0.43 | 0.36 | 0.99 | 0.59 |
| 74 | 11.41 | Cr 63% | 0.48 | 0.60 | 0.77 | 0.62 |
| 75 | 17.97 | O 79% | 0.48 | 0.42 | 0.82 | 0.57 |
| 76 | 18.05 | O 79% | 0.44 | 0.53 | 0.84 | 0.60 |
| 77 | 19.22 | O 84% | 0.20 | 0.18 | 0.77 | 0.38 |
| 78 | 19.84 | O 84% | 0.19 | 0.19 | 0.70 | 0.36 |

Over the whole mesh, with the branches numbered by frequency at each wave vector:

| Branch | Range (THz) | Mean γ | Its standard deviation | Heat capacity at 300 K (k) | Mostly |
| --- | --- | --- | --- | --- | --- |
| 1 | 0.20 to 1.71 | 1.66 | 1.05 | 0.997 | Cl 61% |
| 2 | 0.33 to 1.80 | 1.49 | 0.48 | 0.996 | Cl 55% |
| 3 | 0.50 to 1.90 | 1.60 | 0.60 | 0.995 | Cl 50% |
| 4 | 1.04 to 2.05 | 1.70 | 0.51 | 0.994 | Cl 48% |
| 5 | 1.27 to 2.20 | 1.73 | 0.52 | 0.993 | Cl 49% |
| 6 | 1.56 to 2.31 | 1.56 | 0.45 | 0.992 | Cl 51% |
| 7 | 1.79 to 2.42 | 1.75 | 0.61 | 0.990 | Cl 47% |
| 8 | 1.99 to 2.51 | 1.61 | 0.60 | 0.989 | Cl 51% |
| 9 | 2.10 to 2.60 | 1.43 | 0.55 | 0.988 | Cl 58% |
| 10 | 2.30 to 2.75 | 1.66 | 0.40 | 0.986 | Cl 52% |
| 11 | 2.47 to 2.85 | 1.54 | 0.37 | 0.984 | Cl 55% |
| 12 | 2.71 to 2.98 | 1.43 | 0.35 | 0.983 | Cl 58% |
| 13 | 2.84 to 3.13 | 1.39 | 0.34 | 0.981 | Cl 62% |
| 14 | 3.00 to 3.24 | 1.19 | 0.28 | 0.979 | Cl 71% |
| 15 | 3.12 to 3.36 | 1.24 | 0.22 | 0.978 | Cl 71% |
| 16 | 3.23 to 3.50 | 1.16 | 0.22 | 0.976 | Cl 74% |
| 17 | 3.37 to 3.62 | 1.17 | 0.23 | 0.975 | Cl 78% |
| 18 | 3.46 to 3.79 | 1.14 | 0.21 | 0.973 | Cl 77% |
| 19 | 3.58 to 3.93 | 1.00 | 0.14 | 0.971 | Cl 78% |
| 20 | 3.66 to 4.01 | 0.90 | 0.12 | 0.969 | Cl 78% |
| 21 | 3.79 to 4.11 | 0.90 | 0.10 | 0.967 | Cl 80% |
| 22 | 3.90 to 4.23 | 0.87 | 0.11 | 0.965 | Cl 81% |
| 23 | 4.09 to 4.34 | 0.84 | 0.10 | 0.963 | Cl 84% |
| 24 | 4.21 to 4.47 | 0.85 | 0.11 | 0.961 | Cl 83% |
| 25 | 4.32 to 4.57 | 0.84 | 0.12 | 0.959 | Cl 81% |
| 26 | 4.40 to 4.66 | 0.87 | 0.10 | 0.957 | Cl 81% |
| 27 | 4.47 to 4.79 | 0.84 | 0.11 | 0.955 | Cl 79% |
| 28 | 4.57 to 4.93 | 0.78 | 0.10 | 0.953 | Cl 76% |
| 29 | 4.66 to 5.10 | 0.73 | 0.11 | 0.950 | Cl 73% |
| 30 | 4.71 to 5.28 | 0.62 | 0.11 | 0.947 | Cl 71% |
| 31 | 4.80 to 5.36 | 0.56 | 0.09 | 0.944 | Cl 71% |
| 32 | 5.08 to 5.49 | 0.54 | 0.07 | 0.942 | Cl 71% |
| 33 | 5.20 to 5.64 | 0.44 | 0.09 | 0.939 | Cl 65% |
| 34 | 5.57 to 5.85 | 0.45 | 0.07 | 0.933 | Cl 61% |
| 35 | 5.76 to 6.10 | 0.43 | 0.07 | 0.929 | Cl 59% |
| 36 | 5.96 to 6.25 | 0.45 | 0.11 | 0.924 | Cl 61% |
| 37 | 6.14 to 6.49 | 0.44 | 0.11 | 0.919 | Cl 58% |
| 38 | 6.24 to 6.63 | 0.66 | 0.18 | 0.915 | Cl 58% |
| 39 | 6.60 to 6.86 | 1.06 | 0.09 | 0.910 | Cl 69% |
| 40 | 6.72 to 6.92 | 1.09 | 0.05 | 0.906 | Cl 69% |
| 41 | 6.89 to 6.97 | 1.02 | 0.01 | 0.904 | Cl 74% |
| 42 | 6.99 to 7.06 | 0.99 | 0.05 | 0.901 | Cl 79% |
| 43 | 7.21 to 7.32 | 0.78 | 0.05 | 0.895 | Cl 89% |
| 44 | 7.30 to 7.38 | 0.85 | 0.03 | 0.893 | Cl 90% |
| 45 | 7.40 to 7.46 | 0.80 | 0.05 | 0.890 | Cl 90% |
| 46 | 7.48 to 7.64 | 0.80 | 0.04 | 0.887 | Cl 86% |
| 47 | 7.56 to 7.74 | 0.76 | 0.05 | 0.885 | Cl 83% |
| 48 | 7.64 to 7.85 | 0.76 | 0.04 | 0.882 | Cl 81% |
| 49 | 7.71 to 7.98 | 0.84 | 0.05 | 0.879 | Cl 81% |
| 50 | 7.76 to 8.06 | 0.84 | 0.11 | 0.876 | Cl 82% |
| 51 | 7.99 to 8.11 | 0.76 | 0.10 | 0.872 | Cl 74% |
| 52 | 8.14 to 8.26 | 0.78 | 0.08 | 0.868 | Cl 77% |
| 53 | 8.20 to 8.33 | 0.78 | 0.10 | 0.866 | Cl 81% |
| 54 | 8.26 to 8.46 | 0.78 | 0.14 | 0.864 | Cl 77% |
| 55 | 8.41 to 8.51 | 0.75 | 0.16 | 0.861 | Cl 71% |
| 56 | 8.46 to 8.63 | 0.80 | 0.17 | 0.858 | Cl 62% |
| 57 | 8.76 to 8.92 | 0.78 | 0.10 | 0.849 | Cl 73% |
| 58 | 8.89 to 9.00 | 0.67 | 0.06 | 0.846 | Cl 82% |
| 59 | 9.01 to 9.12 | 0.74 | 0.06 | 0.842 | Cl 74% |
| 60 | 9.07 to 9.20 | 0.79 | 0.03 | 0.839 | Cl 57% |
| 61 | 9.19 to 9.34 | 0.83 | 0.02 | 0.835 | Cl 51% |
| 62 | 9.29 to 9.57 | 0.82 | 0.03 | 0.831 | Cl 52% |
| 63 | 9.40 to 9.75 | 0.77 | 0.04 | 0.826 | Cl 49% |
| 64 | 9.60 to 9.94 | 0.76 | 0.04 | 0.821 | Cr 47% |
| 65 | 9.71 to 10.06 | 0.75 | 0.05 | 0.815 | Cr 48% |
| 66 | 9.95 to 10.20 | 0.73 | 0.05 | 0.809 | Cr 50% |
| 67 | 10.12 to 10.31 | 0.70 | 0.05 | 0.804 | Cr 54% |
| 68 | 10.28 to 10.56 | 0.62 | 0.03 | 0.797 | Cr 56% |
| 69 | 10.46 to 10.74 | 0.60 | 0.02 | 0.791 | Cr 58% |
| 70 | 10.68 to 10.92 | 0.59 | 0.01 | 0.786 | Cr 59% |
| 71 | 10.75 to 11.13 | 0.58 | 0.02 | 0.782 | Cr 60% |
| 72 | 11.10 to 11.33 | 0.57 | 0.02 | 0.771 | Cr 63% |
| 73 | 11.18 to 11.54 | 0.59 | 0.02 | 0.765 | Cr 62% |
| 74 | 11.34 to 11.79 | 0.62 | 0.01 | 0.759 | Cr 61% |
| 75 | 17.95 to 18.01 | 0.57 | 0.00 | 0.523 | O 79% |
| 76 | 18.03 to 18.15 | 0.59 | 0.00 | 0.520 | O 79% |
| 77 | 19.05 to 19.26 | 0.38 | 0.00 | 0.483 | O 84% |
| 78 | 19.16 to 19.82 | 0.37 | 0.01 | 0.473 | O 84% |

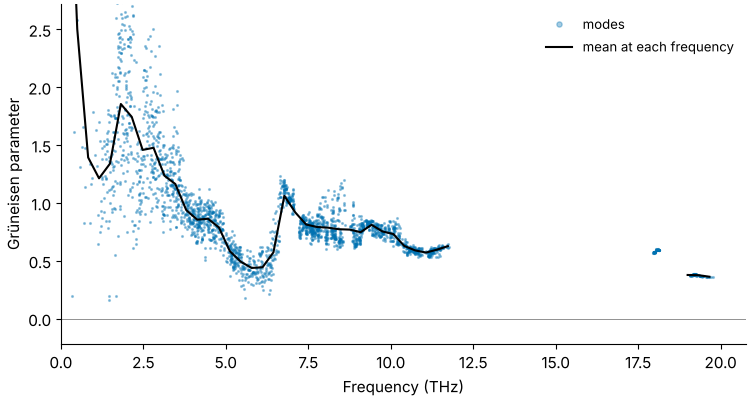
The volume Grüneisen parameters of 2,500 modes of S54 picked at random from the mesh, of which 11 lie outside the plot. A positive one softens as the crystal swells. Modes with a negative one hold 0.0% of the heat capacity at 300 K.

#### Expansion to first order

Warming at a fixed cell builds up a thermal pressure, positive in compression, whose slope with temperature is Σ c·γᵢ/V over the modes, where c is a mode's heat capacity. Letting the cell yield turns that into α = S·Σ c·γ/V. At 300 K, Cv = 2.6605 k per atom and V = 20.763 Å³ per atom, so Cv/V = 1.7692 MPa/K.

| Direction | γ, weighted by heat capacity | Thermal pressure's slope (MPa/K) | α (10⁻⁶/K) |
| --- | --- | --- | --- |
| xx | 0.978 | 1.730 | 24.18 |
| yy | 0.828 | 1.465 | 21.40 |
| zz | 0.972 | 1.719 | 7.76 |
| yz | −0.045 | −0.079 | −17.68 |
| xz | −0.013 | −0.023 | −2.20 |
| xy | 0.332 | 0.588 | 78.55 |

The first three add up to a volume coefficient of 53.3×10⁻⁶/K, and the shears are engineering strains. The tensor's principal values are −17.8, 8.1, 63.0×10⁻⁶/K. Zero-point motion alone swells the static cell by 0.76% in volume. The heat capacity at constant pressure adds T·V·α·C·α, which is 0.0605 k per atom at 300 K.

| T (K) | γ = αBV/Cv | α along a (10⁻⁶/K) | along b | along c | α volume | Volume over the static one (%) | Cp (J/(K mol of atoms)) |
| --- | --- | --- | --- | --- | --- | --- | --- |
| 30 | 1.728 | 5.33 | 10.77 | −2.07 | 9.91 | 0.773 | 2.264 |
| 40 | 1.565 | 8.22 | 15.63 | −2.23 | 14.94 | 0.785 | 3.775 |
| 50 | 1.434 | 10.59 | 19.33 | −1.99 | 19.36 | 0.803 | 5.343 |
| 75 | 1.227 | 14.82 | 25.31 | −0.74 | 28.37 | 0.863 | 9.174 |
| 100 | 1.120 | 17.64 | 28.85 | 0.65 | 35.22 | 0.943 | 12.493 |
| 125 | 1.061 | 19.60 | 31.13 | 1.83 | 40.31 | 1.037 | 15.120 |
| 150 | 1.025 | 20.97 | 32.67 | 2.76 | 44.05 | 1.143 | 17.132 |
| 200 | 0.984 | 22.67 | 34.51 | 4.05 | 48.86 | 1.376 | 19.856 |
| 250 | 0.963 | 23.61 | 35.49 | 4.85 | 51.63 | 1.628 | 21.529 |
| 300 | 0.950 | 24.16 | 36.06 | 5.38 | 53.34 | 1.891 | 22.624 |
| 350 | 0.942 | 24.52 | 36.41 | 5.74 | 54.46 | 2.161 | 23.385 |
| 400 | 0.936 | 24.76 | 36.65 | 5.99 | 55.22 | 2.435 | 23.942 |
| 450 | 0.932 | 24.93 | 36.81 | 6.17 | 55.77 | 2.713 | 24.368 |
| 500 | 0.929 | 25.05 | 36.93 | 6.31 | 56.17 | 2.993 | 24.708 |

Under 30 K the mesh is too coarse for the few modes that count. By 600 K the strain from warming has passed 1.7% in the mean or 3% in one direction, and a theory of first order gives no value.

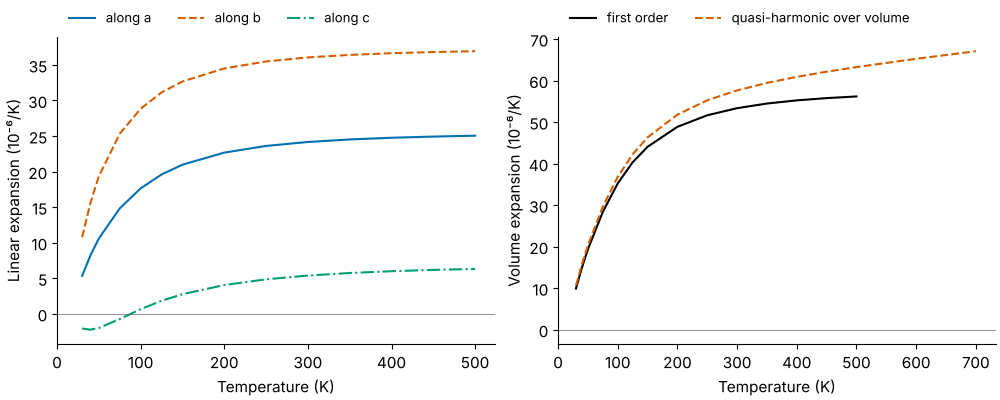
The coefficients of thermal expansion of S54, along the conventional cell's axes to first order (left) and of its volume (right). The first-order curves end before the strain from warming passes 1.7% in the mean or 3% in one direction. The quasi-harmonic curve ends where its least free energy leaves the volumes in the fit, or at 1,000 K.

#### The quasi-harmonic approximation over volume

At each of these volumes the cell's shape and the atoms were relaxed in the static potential, and the phonons were calculated again. Energies are in meV per atom, the static one being measured from the static minimum.

| Change (%) | Volume (Å³/atom) | Static energy | Static pressure (GPa) | Lowest mode (THz) | Mean (THz) | Phonons' free energy at 0 K | 300 K | 600 K | 900 K | In the fit |
| --- | --- | --- | --- | --- | --- | --- | --- | --- | --- | --- |
| −3.5 | 20.036 | 2.70 | 1.238 | 0.24 | 7.067 | 43.84 | 1.45 | −112.48 | −265.30 | yes |
| −2.0 | 20.347 | 0.85 | 0.673 | 0.22 | 6.985 | 43.33 | 0.23 | −114.77 | −268.69 | yes |
| −1.0 | 20.555 | 0.21 | 0.326 | 0.21 | 6.932 | 43.00 | −0.56 | −116.25 | −270.89 | yes |
| 0.0 | 20.763 | 0.00 | 0.000 | 0.20 | 6.881 | 42.68 | −1.33 | −117.70 | −273.03 | yes |
| 1.0 | 20.970 | 0.20 | −0.305 | 0.19 | 6.832 | 42.38 | −2.09 | −119.13 | −275.15 | yes |
| 2.0 | 21.178 | 0.78 | −0.592 | 0.17 | 6.782 | 42.07 | −2.88 | −120.62 | −277.36 | yes |
| 3.5 | 21.489 | 2.32 | −0.986 | 0.15 | 6.711 | 41.63 | −4.02 | −122.78 | −280.56 | yes |
| 5.0 | 21.801 | 4.59 | −1.344 | 0.08 | 6.645 | 41.22 | −5.11 | −124.83 | −283.60 | yes |
| 7.0 | 22.216 | 8.64 | −1.769 | 0.17i | 6.561 | 40.70 | −6.49 | −127.42 | −287.42 | no |
| 9.5 | 22.735 | 15.12 | −2.219 | 0.27i | 6.463 | 40.10 | −8.16 | −130.54 | −292.01 | no |

Modes that are imaginary or under 0.1 THz are left out of the sums, and take their entropy with them. So the fit uses the longest run of volumes round the static one in which a real lowest mode keeps a third of its frequency, the share that is left out changes by under 0.05%, the cell relaxed, and the results lie on smooth curves.

The static energy is fitted by a third-order Birch–Murnaghan curve, which gives the calculated pressures within 0.01 GPa, and the phonons' free energy by a parabola, which misses it at 300 K by at most 0.020 meV per atom. Their sum F is least at the equilibrium volume. There B = V·∂²F/∂V², α = (∂s/∂V)/B with s the entropy, and Cp = Cv + T·V·B·α².

| T (K) | Volume (Å³/atom) | B (GPa) | α volume (10⁻⁶/K) | The same to first order | Cp (J/(K mol of atoms)) |
| --- | --- | --- | --- | --- | --- |
| 0 | 20.9232 | 30.9 | 0.0 | 0.0 | 0.000 |
| 50 | 20.9320 | 30.8 | 20.3 | 19.4 | 5.395 |
| 75 | 20.9453 | 30.6 | 29.6 | 28.4 | 9.221 |
| 100 | 20.9625 | 30.5 | 36.8 | 35.2 | 12.531 |
| 125 | 20.9837 | 30.3 | 42.2 | 40.3 | 15.145 |
| 150 | 21.0066 | 30.1 | 46.3 | 44.0 | 17.141 |
| 200 | 21.0587 | 29.7 | 51.8 | 48.9 | 19.835 |
| 250 | 21.1151 | 29.4 | 55.2 | 51.6 | 21.480 |
| 300 | 21.1747 | 29.0 | 57.6 | 53.3 | 22.551 |
| 350 | 21.2369 | 28.6 | 59.4 | 54.5 | 23.290 |
| 400 | 21.3009 | 28.2 | 60.9 | 55.2 | 23.828 |
| 450 | 21.3666 | 27.8 | 62.1 | 55.8 | 24.238 |
| 500 | 21.4337 | 27.4 | 63.2 | 56.2 | 24.564 |
| 600 | 21.5718 | 26.6 | 65.2 | none | 25.062 |
| 700 | 21.7152 | 25.8 | 67.1 | none | 25.443 |

By 800 K the least free energy has left the volumes in the fit, and no value is given.

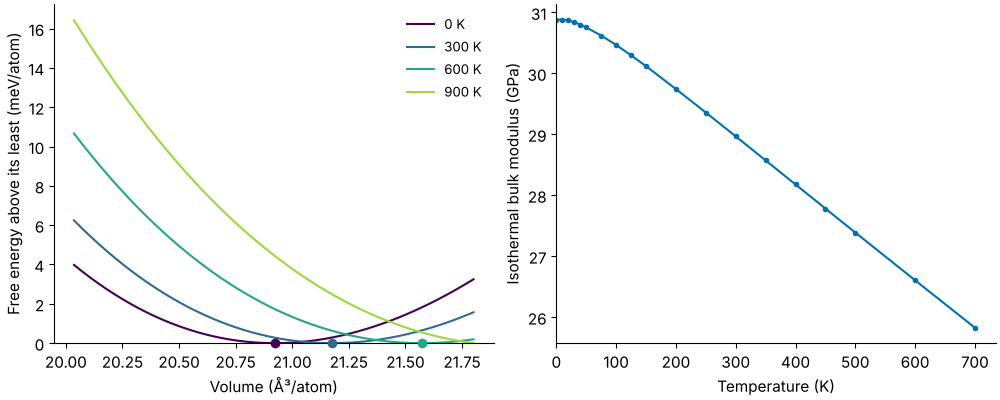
The fitted quasi-harmonic free energy of S54 against volume, each curve measured from its own lowest value, with a dot on each minimum that lies inside the range (left). The bulk modulus is the curvature at the minimum (right).

#### Error bars

The first-order calculation was repeated with a supercell of 156 atoms, a mesh of 8×8×4 and strains of ±1.0%. Its lowest mode is 0.33 THz. At 300 K the two runs give the following.

| Run | α along a (10⁻⁶/K) | along b | along c | α volume | γ = αBV/Cv | Static B (GPa) | Cp (J/(K mol of atoms)) | Entropy (J/(K mol of atoms)) |
| --- | --- | --- | --- | --- | --- | --- | --- | --- |
| Main | 24.16 | 36.06 | 5.38 | 53.34 | 0.95 | 31.51 | 22.62 | 28.53 |
| Repeated | 24.36 | 36.07 | 5.39 | 53.32 | 0.95 | 31.58 | 22.63 | 28.52 |

The fit over volume was repeated without an outer volume.

| Fit | B (GPa) | α volume (10⁻⁶/K) |
| --- | --- | --- |
| All volumes | 28.97 | 57.63 |
| Without the smallest | 28.86 | 57.84 |
| Without the largest | 28.85 | 58.28 |

| Value | Source | Arithmetic | Change |
| --- | --- | --- | --- |
| Volume expansion, first order (10⁻⁶/K) | supercell, mesh and strain | 53.32 − 53.34 | −0.02 |
| Volume expansion, first order (10⁻⁶/K) | the two theories | 57.63 − 53.34 | 4.29 |
| Volume expansion, quasi-harmonic over volume (10⁻⁶/K) | the two theories | 53.34 − 57.63 | −4.29 |
| Volume expansion, quasi-harmonic over volume (10⁻⁶/K) | the fit's range | 58.28 − 57.63 | 0.65 |
| Grüneisen parameter, αBV/Cv | supercell, mesh and strain | 0.95 − 0.95 | 0.00 |
| Grüneisen parameter, αBV/Cv | the two theories | 4.29 × 0.0178, which is BV/Cv in 10⁶ K | 0.08 |
| Cp (J/(K mol of atoms)) | supercell, mesh and strain | 22.63 − 22.62 | 0.01 |
| Cp (J/(K mol of atoms)) | the expansion's bar | 2 × 4.29/88.88 × 0.50, which is Cp − Cv; 88.88 is the sum of the principal expansions without their signs | 0.05 |
| Vibrational entropy (J/(K mol of atoms)) | supercell, mesh and strain | 28.52 − 28.53 | −0.01 |
| Static bulk modulus (GPa) | supercell, mesh and strain | 31.58 − 31.51 | 0.07 |
| Bulk modulus, quasi-harmonic over volume (GPa) | the fit's range | 28.85 − 28.97 | −0.12 |

A value's bar is the root of the sum of the squares of its changes, and at least one in the last place that is printed.

### The polymorph's values

| At 300 K | Value | Error bar | The bar covers |
| --- | --- | --- | --- |
| Volume expansion, first order (10⁻⁶/K) | 53.3 | ±4.3 | supercell, mesh and strain; the two theories |
| Volume expansion, quasi-harmonic over volume (10⁻⁶/K) | 57.6 | ±4.3 | the two theories; the fit's range |
| Grüneisen parameter, αBV/Cv | 0.95 | ±0.08 | supercell, mesh and strain; the two theories |
| Cp (J/(K mol of atoms)) | 22.62 | ±0.05 | supercell, mesh and strain; the expansion's bar |
| Vibrational entropy (J/(K mol of atoms)) | 28.53 | ±0.01 | supercell, mesh and strain |
| Static bulk modulus (GPa) | 31.5 | ±0.1 | supercell, mesh and strain |
| Bulk modulus, quasi-harmonic over volume (GPa) | 29.0 | ±0.1 | the fit's range |
| Cp (J/(g K)) | 0.615 | ±0.001 | supercell, mesh and strain; the expansion's bar |
| Debye temperature of the hot limit, from the mean square frequency (K) | 492 | not calculated | nothing |

The linear expansion of S54 at 300 K, to first order and in 10⁻⁶/K, is:

| Run | Along a | Along b | Along c | Least principal value | Middle | Greatest |
| --- | --- | --- | --- | --- | --- | --- |
| Main | 24.2 | 36.1 | 5.4 | −17.8 | 8.1 | 63.0 |
| Repeated with other settings | 24.4 | 36.1 | 5.4 | −18.7 | 8.3 | 63.7 |

As a test, six supercells were drawn from the harmonic phonons' own distribution of displacements, with zero-point motion. This is the rms force that the harmonic constants miss in them, as a share of the whole, at the first of 100, 300 and 600 K where it passes 40%. A large share need not shift an element's mean frequency much.

| T (K) | All atoms of S54 | O | Na | Cl | Cr |
| --- | --- | --- | --- | --- | --- |
| 300 | 25% | 21% | 58% | 26% | 22% |
| 600 | 43% | 27% | 85% | 45% | 30% |

No bar covers anharmonicity beyond the quasi-harmonic level or the functional's error. The potential has no spins, so magnetic order, its heat capacity and its coupling to the lattice are left out. In S54 43% of the rms force at 600 K isn't harmonic, so its values at that temperature and above are rough. For Na in S54 58% of the rms force isn't harmonic at 300 K, so that element's motion is rough from there. No separate long-range electric term is added to the phonons, so the splitting of longitudinal from transverse optical modes is missing at Γ and rough near it. Values above room temperature assume that the phase survives.

## Thermal conductivity of the lattice of polymorph S54

The phonons here are calculated in the learned interatomic potential that was used for the structure search.

Phonons carry heat in two ways. Each mode travels as a particle until it is scattered, which gives κ = Σ c·v·v·τ/V from its heat capacity c, group velocity v and lifetime τ. Where branches lie closer together than their widths, heat also passes between them like a wave. That second part, the coherence, comes from the terms of the Green–Kubo formula that join two different branches at one wave vector, each weighted by a Lorentzian of their difference in frequency with the sum of their widths. It is negligible in simple crystals, but its share grows with temperature, and it can dominate in large or soft cells. Both need the modes' widths, and so the cubic part of the energy.

### Polymorph S54

The structure (26 atoms in the primitive cell) is at rest in the potential, and its harmonic constants come from a supercell of 234 atoms.

#### How anharmonic it is

Six supercells were drawn at each temperature from the harmonic phonons' own distribution of displacements, with zero-point motion and without modes under 0.3 THz. The measure is the rms of the force that the harmonic constants miss, over the rms of the whole force. Perturbation theory is taken here to be rough where that passes 0.4.

| T (K) | All atoms | O | Na | Cl | Cr |
| --- | --- | --- | --- | --- | --- |
| 100 | 0.175 | 0.167 | 0.261 | 0.177 | 0.172 |
| 300 | 0.253 | 0.208 | 0.585 | 0.263 | 0.215 |
| 600 | 0.433 | 0.273 | 0.846 | 0.446 | 0.295 |

#### Third-order force constants

Each atom of the primitive cell was moved by ±0.03 Å along each axis, together with each atom within 6.16 Å of it, in a supercell of 156 atoms. That took 48,600 supercells. From the force F on a third atom, Φ = −[F(+,+) − F(+,−) − F(−,+) + F(−,−)]/(4h²), where h is the step. The constants were kept for the 34,656 ordered sets of three atoms, the first in the primitive cell, that all lie within that range of one another. They should not depend on the order of the three, and averaging over the orders changed them by 2.36%. They should also sum to zero over any one atom, since moving the whole crystal costs nothing. The cut-off breaks that rule slightly, and restoring it changed them by 0.90%.

#### Widths

A mode decays into two others, or merges with one, at a rate given by the golden rule, and its width is that rate over 2π. The sum runs over a mesh of 243 wave vectors, of which 122 are distinct, with tetrahedra for the conservation of energy. Natural isotopes add a width that doesn't depend on temperature. Widths here are full widths in THz, and a lifetime is τ = 1/(2π × width). These are the optical modes at Γ. The rule fails for a mode that is wider than its frequency, and overstates the isotopes' width in a flat branch. No separate long-range electric term is added to the phonons, so the splitting of longitudinal from transverse optical modes is missing at Γ and rough near it.

| Mode | THz | Width at 100 K | 300 K | 600 K | From isotopes | Lifetime at 300 K (ps) |
| --- | --- | --- | --- | --- | --- | --- |
| 4 | 1.23 | 0.0098 | 0.0339 | 0.0691 | 0.0001 | 4.68 |
| 5 | 1.28 | 0.0098 | 0.0334 | 0.0680 | 0.0001 | 4.75 |
| 6 | 1.72 | 0.0196 | 0.0670 | 0.1361 | 0.0001 | 2.37 |
| 7 | 1.83 | 0.0155 | 0.0556 | 0.1136 | 0.0002 | 2.85 |
| 8 | 1.96 | 0.0548 | 0.1833 | 0.3710 | 0.0001 | 0.868 |
| 9 | 2.14 | 0.0604 | 0.2031 | 0.4115 | 0.0001 | 0.783 |
| 10 | 2.44 | 0.0717 | 0.2321 | 0.4684 | 0.0005 | 0.684 |
| 11 | 2.83 | 0.0337 | 0.1169 | 0.2381 | 0.0009 | 1.35 |
| 12 | 3.02 | 0.0336 | 0.1158 | 0.2361 | 0.0009 | 1.36 |
| 13 | 3.08 | 0.0285 | 0.0957 | 0.1943 | 0.0048 | 1.58 |
| 14 | 3.15 | 0.0138 | 0.0473 | 0.0963 | 0.0005 | 3.33 |
| 15 | 3.18 | 0.0555 | 0.1802 | 0.3644 | 0.0022 | 0.872 |
| 16 | 3.31 | 0.0587 | 0.1904 | 0.3848 | 0.0013 | 0.830 |
| 17 | 3.43 | 0.0321 | 0.1063 | 0.2155 | 0.0048 | 1.43 |
| 18 | 3.49 | 0.0122 | 0.0454 | 0.0934 | 0.0020 | 3.36 |
| 19 | 3.53 | 0.0605 | 0.1855 | 0.3726 | 0.0031 | 0.844 |
| 20 | 3.86 | 0.0410 | 0.1290 | 0.2603 | 0.0029 | 1.21 |
| 21 | 4.03 | 0.0281 | 0.0899 | 0.1818 | 0.0057 | 1.66 |
| 22 | 4.23 | 0.0225 | 0.0752 | 0.1527 | 0.0107 | 1.85 |
| 23 | 4.26 | 0.0217 | 0.0717 | 0.1454 | 0.0028 | 2.14 |
| 24 | 4.33 | 0.0233 | 0.0789 | 0.1604 | 0.0056 | 1.88 |
| 25 | 4.34 | 0.0526 | 0.1609 | 0.3234 | 0.0037 | 0.967 |
| 26 | 4.63 | 0.0217 | 0.0715 | 0.1450 | 0.0040 | 2.11 |
| 27 | 4.68 | 0.0212 | 0.0720 | 0.1465 | 0.0080 | 1.99 |
| 28 | 4.85 | 0.0194 | 0.0648 | 0.1316 | 0.0038 | 2.32 |
| 29 | 4.99 | 0.0171 | 0.0573 | 0.1164 | 0.0029 | 2.64 |
| 30 | 5.14 | 0.0203 | 0.0644 | 0.1301 | 0.0032 | 2.35 |
| 31 | 5.29 | 0.0157 | 0.0518 | 0.1050 | 0.0061 | 2.75 |
| 32 | 5.31 | 0.0172 | 0.0559 | 0.1133 | 0.0029 | 2.71 |
| 33 | 5.59 | 0.0207 | 0.0662 | 0.1340 | 0.0007 | 2.38 |
| 34 | 5.85 | 0.0401 | 0.1217 | 0.2445 | 0.0014 | 1.29 |
| 35 | 5.99 | 0.0398 | 0.1185 | 0.2375 | 0.0020 | 1.32 |
| 36 | 6.05 | 0.0388 | 0.1174 | 0.2359 | 0.0020 | 1.33 |
| 37 | 6.46 | 0.0440 | 0.1268 | 0.2531 | 0.0010 | 1.25 |
| 38 | 6.57 | 0.0785 | 0.2416 | 0.4869 | 0.0041 | 0.648 |
| 39 | 6.71 | 0.0301 | 0.0938 | 0.1894 | 0.0138 | 1.48 |
| 40 | 6.88 | 0.0482 | 0.1473 | 0.2965 | 0.0113 | 1.00 |
| 41 | 6.94 | 0.0349 | 0.1096 | 0.2214 | 0.0622 | 0.926 |
| 42 | 7.05 | 0.0286 | 0.0885 | 0.1786 | 0.0732 | 0.984 |
| 43 | 7.31 | 0.0299 | 0.0914 | 0.1842 | 0.0367 | 1.24 |
| 44 | 7.32 | 0.0258 | 0.0808 | 0.1634 | 0.0239 | 1.52 |
| 45 | 7.46 | 0.0301 | 0.0897 | 0.1803 | 0.0000 | 1.77 |
| 46 | 7.52 | 0.0338 | 0.1006 | 0.2025 | 0.0173 | 1.35 |
| 47 | 7.67 | 0.0315 | 0.0975 | 0.1984 | 0.0156 | 1.41 |
| 48 | 7.74 | 0.0368 | 0.1092 | 0.2202 | 0.0156 | 1.27 |
| 49 | 7.76 | 0.0412 | 0.1259 | 0.2568 | 0.0222 | 1.07 |
| 50 | 7.78 | 0.0430 | 0.1281 | 0.2587 | 0.0192 | 1.08 |
| 51 | 8.04 | 0.0395 | 0.1212 | 0.2488 | 0.0194 | 1.13 |
| 52 | 8.26 | 0.0450 | 0.1316 | 0.2670 | 0.0141 | 1.09 |
| 53 | 8.28 | 0.0596 | 0.1755 | 0.3558 | 0.0380 | 0.746 |
| 54 | 8.39 | 0.0553 | 0.1633 | 0.3314 | 0.0117 | 0.910 |
| 55 | 8.41 | 0.0364 | 0.1103 | 0.2267 | 0.0073 | 1.35 |
| 56 | 8.53 | 0.0745 | 0.2132 | 0.4274 | 0.0106 | 0.711 |
| 57 | 8.84 | 0.0295 | 0.0866 | 0.1745 | 0.0148 | 1.57 |
| 58 | 8.99 | 0.0318 | 0.0855 | 0.1695 | 0.0034 | 1.79 |
| 59 | 9.04 | 0.0319 | 0.0849 | 0.1684 | 0.0466 | 1.21 |
| 60 | 9.15 | 0.0334 | 0.0910 | 0.1818 | 0.0568 | 1.08 |
| 61 | 9.25 | 0.0317 | 0.0861 | 0.1722 | 0.0072 | 1.71 |
| 62 | 9.34 | 0.0394 | 0.1081 | 0.2173 | 0.0101 | 1.35 |
| 63 | 9.41 | 0.0354 | 0.1014 | 0.2057 | 0.0059 | 1.48 |
| 64 | 9.60 | 0.0455 | 0.1293 | 0.2639 | 0.0112 | 1.13 |
| 65 | 9.85 | 0.0628 | 0.1593 | 0.3157 | 0.0110 | 0.934 |
| 66 | 9.98 | 0.0565 | 0.1475 | 0.2944 | 0.0055 | 1.04 |
| 67 | 10.17 | 0.0452 | 0.1229 | 0.2482 | 0.0143 | 1.16 |
| 68 | 10.35 | 0.0470 | 0.1179 | 0.2327 | 0.0025 | 1.32 |
| 69 | 10.49 | 0.0381 | 0.0967 | 0.1922 | 0.0198 | 1.37 |
| 70 | 10.78 | 0.0458 | 0.1087 | 0.2121 | 0.0317 | 1.13 |
| 71 | 10.85 | 0.0387 | 0.0928 | 0.1816 | 0.0143 | 1.49 |
| 72 | 11.17 | 0.0383 | 0.0895 | 0.1738 | 0.0255 | 1.38 |
| 73 | 11.32 | 0.0392 | 0.0908 | 0.1761 | 0.0185 | 1.46 |
| 74 | 11.41 | 0.0462 | 0.1083 | 0.2109 | 0.0175 | 1.26 |
| 75 | 17.97 | 0.2450 | 0.3951 | 0.7098 | 0.1900 | 0.272 |
| 76 | 18.05 | 0.1835 | 0.2958 | 0.5313 | 0.1422 | 0.363 |
| 77 | 19.22 | 0.0440 | 0.0709 | 0.1269 | 0.0387 | 1.45 |
| 78 | 19.84 | 0.1081 | 0.2167 | 0.4047 | 0.0000 | 0.735 |

Over the whole mesh at 300 K, with the branches numbered by frequency and the means weighted by heat capacity:

| Branch | Mean THz | Heat capacity (kJ/(m³ K)) | Mean speed (km/s) | Mean width (THz) | Particle conductivity (mW/(m K)) |
| --- | --- | --- | --- | --- | --- |
| 1 | 1.11 | 25.4 | 1.723 | 0.0466 | 168.5 |
| 2 | 1.36 | 25.4 | 1.397 | 0.0522 | 161.1 |
| 3 | 1.53 | 25.3 | 1.231 | 0.0688 | 117.4 |
| 4 | 1.70 | 25.4 | 1.008 | 0.0758 | 57.7 |
| 5 | 1.83 | 25.4 | 0.953 | 0.0805 | 76.5 |
| 6 | 1.96 | 25.4 | 0.895 | 0.0845 | 22.9 |
| 7 | 2.11 | 25.3 | 0.781 | 0.0996 | 14.8 |
| 8 | 2.24 | 25.3 | 0.811 | 0.0980 | 19.6 |
| 9 | 2.39 | 25.3 | 0.864 | 0.0921 | 19.6 |
| 10 | 2.57 | 25.2 | 0.739 | 0.1361 | 12.5 |
| 11 | 2.71 | 25.2 | 0.658 | 0.1195 | 9.5 |
| 12 | 2.85 | 25.1 | 0.581 | 0.1224 | 5.5 |
| 13 | 2.98 | 25.1 | 0.578 | 0.1207 | 6.6 |
| 14 | 3.12 | 25.1 | 0.517 | 0.1106 | 4.9 |
| 15 | 3.24 | 25.0 | 0.508 | 0.1319 | 3.6 |
| 16 | 3.37 | 25.0 | 0.513 | 0.1187 | 4.1 |
| 17 | 3.48 | 24.9 | 0.482 | 0.1226 | 3.6 |
| 18 | 3.57 | 24.9 | 0.510 | 0.1264 | 3.7 |
| 19 | 3.72 | 24.8 | 0.588 | 0.1219 | 5.4 |
| 20 | 3.85 | 24.8 | 0.713 | 0.1205 | 8.9 |
| 21 | 3.96 | 24.7 | 0.662 | 0.1121 | 6.8 |
| 22 | 4.08 | 24.7 | 0.574 | 0.0998 | 5.2 |
| 23 | 4.20 | 24.6 | 0.400 | 0.1147 | 2.3 |
| 24 | 4.33 | 24.6 | 0.385 | 0.1021 | 2.3 |
| 25 | 4.45 | 24.5 | 0.411 | 0.1044 | 2.9 |
| 26 | 4.54 | 24.5 | 0.475 | 0.1067 | 3.8 |
| 27 | 4.64 | 24.4 | 0.465 | 0.1056 | 3.6 |
| 28 | 4.78 | 24.4 | 0.604 | 0.0939 | 6.1 |
| 29 | 4.91 | 24.3 | 0.653 | 0.0965 | 6.8 |
| 30 | 5.06 | 24.2 | 0.737 | 0.0915 | 8.8 |
| 31 | 5.20 | 24.2 | 0.653 | 0.0839 | 7.8 |
| 32 | 5.33 | 24.1 | 0.621 | 0.0834 | 7.6 |
| 33 | 5.47 | 24.0 | 0.625 | 0.0893 | 6.3 |
| 34 | 5.70 | 23.9 | 0.519 | 0.0984 | 4.4 |
| 35 | 5.91 | 23.8 | 0.743 | 0.1059 | 8.2 |
| 36 | 6.10 | 23.6 | 0.564 | 0.1105 | 4.8 |
| 37 | 6.30 | 23.5 | 0.596 | 0.1238 | 4.4 |
| 38 | 6.46 | 23.4 | 0.620 | 0.1630 | 3.5 |
| 39 | 6.70 | 23.3 | 0.350 | 0.1900 | 1.2 |
| 40 | 6.82 | 23.2 | 0.265 | 0.1803 | 0.6 |
| 41 | 6.93 | 23.1 | 0.107 | 0.1759 | 0.1 |
| 42 | 7.03 | 23.0 | 0.091 | 0.1779 | 0.1 |
| 43 | 7.25 | 22.9 | 0.124 | 0.1348 | 0.2 |
| 44 | 7.34 | 22.8 | 0.119 | 0.1453 | 0.1 |
| 45 | 7.43 | 22.8 | 0.099 | 0.1701 | 0.1 |
| 46 | 7.55 | 22.7 | 0.204 | 0.1207 | 0.5 |
| 47 | 7.63 | 22.6 | 0.216 | 0.1202 | 0.6 |
| 48 | 7.74 | 22.5 | 0.271 | 0.1180 | 0.9 |
| 49 | 7.84 | 22.5 | 0.321 | 0.1380 | 1.0 |
| 50 | 7.92 | 22.4 | 0.358 | 0.1447 | 1.3 |
| 51 | 8.06 | 22.3 | 0.191 | 0.1687 | 0.3 |
| 52 | 8.21 | 22.2 | 0.153 | 0.1580 | 0.2 |
| 53 | 8.27 | 22.1 | 0.160 | 0.1675 | 0.3 |
| 54 | 8.36 | 22.1 | 0.247 | 0.1723 | 0.6 |
| 55 | 8.44 | 22.0 | 0.115 | 0.2055 | 0.1 |
| 56 | 8.53 | 21.9 | 0.221 | 0.1600 | 0.4 |
| 57 | 8.84 | 21.7 | 0.159 | 0.1214 | 0.3 |
| 58 | 8.94 | 21.6 | 0.123 | 0.1402 | 0.2 |
| 59 | 9.06 | 21.5 | 0.147 | 0.1320 | 0.2 |
| 60 | 9.14 | 21.5 | 0.173 | 0.1373 | 0.3 |
| 61 | 9.29 | 21.3 | 0.174 | 0.1337 | 0.5 |
| 62 | 9.40 | 21.3 | 0.352 | 0.1172 | 1.4 |
| 63 | 9.56 | 21.1 | 0.436 | 0.1515 | 1.7 |
| 64 | 9.72 | 21.0 | 0.448 | 0.1655 | 1.5 |
| 65 | 9.90 | 20.8 | 0.503 | 0.1982 | 1.7 |
| 66 | 10.07 | 20.7 | 0.369 | 0.1866 | 1.0 |
| 67 | 10.21 | 20.6 | 0.363 | 0.1756 | 1.1 |
| 68 | 10.44 | 20.4 | 0.510 | 0.1244 | 2.7 |
| 69 | 10.61 | 20.2 | 0.379 | 0.1153 | 1.7 |
| 70 | 10.76 | 20.1 | 0.338 | 0.1298 | 1.3 |
| 71 | 10.88 | 20.0 | 0.520 | 0.1117 | 3.6 |
| 72 | 11.19 | 19.7 | 0.341 | 0.1245 | 1.3 |
| 73 | 11.34 | 19.6 | 0.474 | 0.1146 | 2.4 |
| 74 | 11.52 | 19.4 | 0.609 | 0.1206 | 4.0 |
| 75 | 17.98 | 13.4 | 0.072 | 0.5415 | 0.0 |
| 76 | 18.08 | 13.3 | 0.143 | 0.3909 | 0.0 |
| 77 | 19.14 | 12.3 | 0.244 | 0.1393 | 0.3 |
| 78 | 19.43 | 12.1 | 0.622 | 0.1367 | 2.2 |

The heat capacity comes to 1.77 MJ/(m³ K), and the last column to 0.860 W/(m K). The mean mode moves at 0.50 km/s and has a width of 0.13 THz, against a mean spacing between branches of 19.82/78 = 0.25 THz. Weighted by the particle conductivity, the median speed is 2.14 km/s, the median lifetime 4.5 ps and the median mean free path 11 nm.

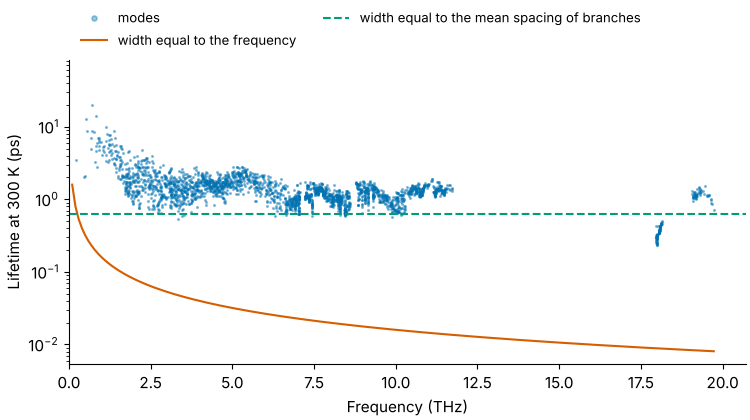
The lifetimes at 300 K of 2,500 modes of S54, picked at random from the mesh's distinct wave vectors. Modes below the dashed line overlap their neighbours, as do some above it where branches crowd. Below the solid line a mode would hardly oscillate, and none of those drawn lies there.

#### The conductivity

Conductivities are in W/(m K). x, y and z are the Cartesian axes in which the conventional cell's unit vectors are a = (1.000, 0.000, 0.000), b = (0.189, 0.982, 0.000), c = (0.022, 0.177, 0.984).

| T (K) | xx | yy | zz | yz | xz | xy | Mean as particles | Mean between branches | Mean in total | Width ÷ frequency, capped at 100%, mean by heat capacity |
| --- | --- | --- | --- | --- | --- | --- | --- | --- | --- | --- |
| 50 | 6.363 | 6.764 | 5.001 | 0.126 | 0.199 | 1.031 | 6.006 | 0.036 | 6.042 | 0.5% |
| 100 | 2.902 | 2.866 | 2.528 | 0.028 | 0.066 | 0.433 | 2.639 | 0.127 | 2.766 | 0.9% |
| 150 | 1.999 | 1.906 | 1.860 | 0.013 | 0.038 | 0.281 | 1.722 | 0.199 | 1.922 | 1.2% |
| 200 | 1.585 | 1.475 | 1.552 | 0.010 | 0.027 | 0.212 | 1.287 | 0.250 | 1.537 | 1.6% |
| 300 | 1.190 | 1.070 | 1.256 | 0.007 | 0.018 | 0.148 | 0.860 | 0.312 | 1.172 | 2.3% |
| 400 | 0.997 | 0.875 | 1.108 | 0.006 | 0.013 | 0.117 | 0.647 | 0.346 | 0.993 | 3.0% |
| 500 | 0.882 | 0.760 | 1.018 | 0.005 | 0.011 | 0.098 | 0.519 | 0.368 | 0.887 | 3.7% |
| 600 | 0.806 | 0.685 | 0.955 | 0.004 | 0.009 | 0.086 | 0.433 | 0.382 | 0.815 | 4.5% |
| 750 | 0.729 | 0.611 | 0.890 | 0.003 | 0.007 | 0.074 | 0.347 | 0.396 | 0.744 | 5.6% |
| 900 | 0.679 | 0.564 | 0.843 | 0.002 | 0.005 | 0.065 | 0.290 | 0.406 | 0.695 | 6.7% |

At 300 K the principal values are 0.970, 1.25 and 1.30, and the terms between branches give 27% of the mean. From 300 to 600 K the mean goes as T to the power −0.52, where particles with a classical heat capacity would give −1. The value at 50 K hangs on few modes, and is the least sure.

With the heat capacity C, the mean conductivity gives the diffusivity κ/C, which sets how fast a change of temperature spreads, and the effusivity √(κC), which sets how much heat a surface takes up.

| T (K) | κ (W/(m K)) | C (MJ/(m³ K)) | Diffusivity (mm²/s) | Effusivity (W √s/(m² K)) |
| --- | --- | --- | --- | --- |
| 100 | 2.77 | 0.991 | 2.79 | 1660 |
| 300 | 1.17 | 1.77 | 0.662 | 1440 |
| 600 | 0.815 | 1.93 | 0.422 | 1250 |

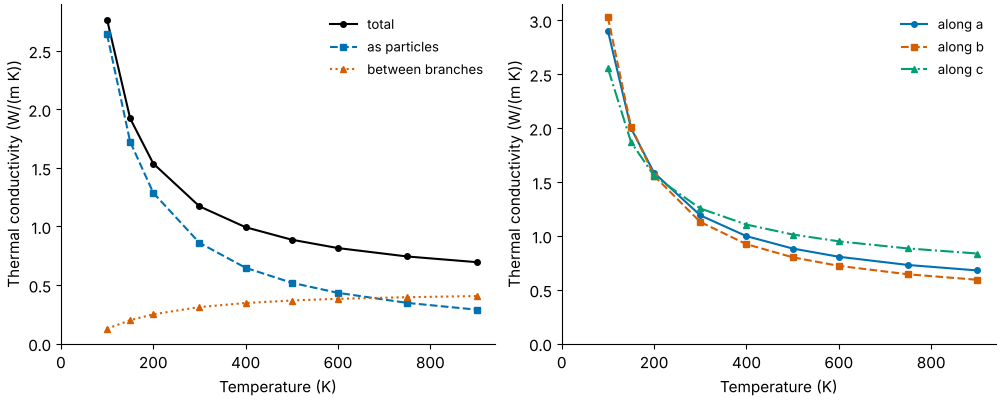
The lattice's thermal conductivity of S54, from the first run (on a mesh, with Lorentzian lines), as the mean over directions with its two parts (left), and in total along the conventional cell's axes (right).

#### Which phonons carry it

| Frequency (THz) | Particle conductivity at 300 K (mW/(m K)) |
| --- | --- |
| 0.00 to 0.99 | 242.5 |
| 0.99 to 1.98 | 354.2 |
| 1.98 to 2.98 | 91.6 |
| 2.98 to 3.97 | 43.2 |
| 3.97 to 4.96 | 34.8 |
| 4.96 to 5.95 | 40.9 |
| 5.95 to 6.95 | 16.5 |
| 6.95 to 7.94 | 4.3 |
| 7.94 to 8.93 | 2.8 |
| 8.93 to 9.92 | 6.9 |
| 9.92 to 10.92 | 9.7 |
| 10.92 to 11.91 | 9.9 |
| 11.91 to 12.90 | 0.0 |
| 12.90 to 13.89 | 0.0 |
| 13.89 to 14.88 | 0.0 |
| 14.88 to 15.88 | 0.0 |
| 15.88 to 16.87 | 0.0 |
| 16.87 to 17.86 | 0.0 |
| 17.86 to 18.85 | 0.1 |
| 18.85 to 19.85 | 2.5 |

| Mean free path up to (nm) | Share of the particle conductivity |
| --- | --- |
| 0.24 | 0.3% |
| 0.48 | 2.1% |
| 0.96 | 8.3% |
| 1.9 | 20.8% |
| 3.9 | 31.3% |
| 7.7 | 41.8% |
| 15 | 62.1% |
| 31 | 79.4% |
| 62 | 93.1% |

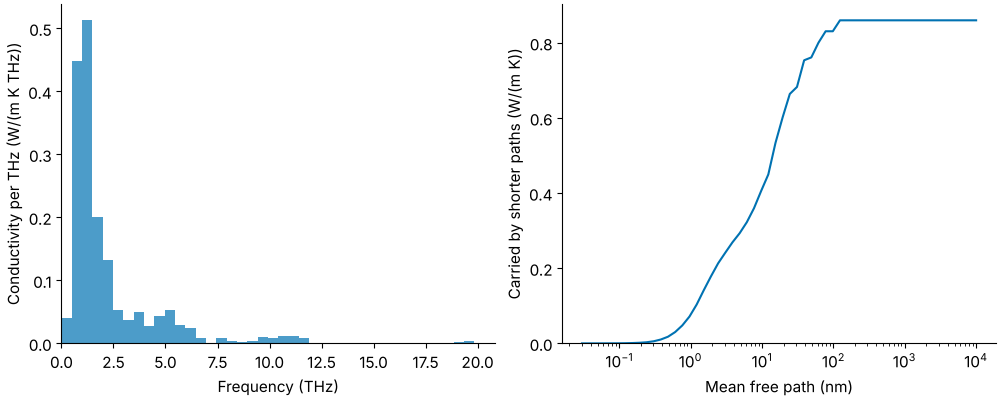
Which phonons of S54 carry the particle part of the conductivity at 300 K, by frequency (left) and accumulated over mean free path (right). Half of it comes from under 1.3 THz, and half from paths shorter than 11 nm.

Walls a distance L apart add a rate of about v/L to each mode. This is the mean conductivity with them, taking the terms between branches as unchanged, beside that of an isotopically pure crystal.

| T (K) | Large crystal | L = 10 nm | L = 30 nm | L = 100 nm | L = 1,000 nm | No isotopes |
| --- | --- | --- | --- | --- | --- | --- |
| 100 | 2.77 | 0.840 | 1.31 | 1.89 | 2.60 | 2.82 |
| 300 | 1.17 | 0.763 | 0.924 | 1.06 | 1.16 | 1.18 |
| 600 | 0.815 | 0.666 | 0.736 | 0.784 | 0.812 | 0.819 |

#### Convergence

At 300 K, as means over directions in W/(m K):

| Run | Wave vectors | Range of the constants (Å) | As particles | Between branches | Total |
| --- | --- | --- | --- | --- | --- |
| Main | 243 | 6.16 | 0.860 | 0.312 | 1.172 |
| Coarser mesh | 108 | 6.16 | 0.750 | 0.319 | 1.069 |
| Coarser mesh and shorter range | 108 | 5.06 | 0.719 | 0.322 | 1.041 |

The runs' differences give an error bar on the mean at 300 K. Where the finer mesh gives more, what a mesh misses is taken to go as its spacing.

| Source | Arithmetic | Change (W/(m K)) |
| --- | --- | --- |
| Mesh, carried on to an endless one | (1.172 − 1.069)/(∛(243/108) − 1) | 0.332 |
| Range of the constants | 1.041 − 1.069 | −0.028 |

The root of the sum of their squares is 0.333 W/(m K).

A finite mesh misses the longest sound waves, and relaxation times treat collisions that keep the crystal momentum as if they resisted the flow. Both tend to make the value too low, and leaving out four-phonon scattering and defects makes it too high.

### The polymorph's values

At 300 K the mean is 1.2 ± 0.3 W/(m K). That bar is the mean's alone, and covers the mesh and the range of the third-order constants, but those constants weren't tested against DFT for S54. It doesn't cover the harmonic supercell's size, four-phonon scattering, the shift of frequencies with temperature or defects, which may matter more.

At 300 K S54 conducts 1.19, 1.13 and 1.25 W/(m K) along its conventional axes a, b and c. Half of its particle part comes from mean free paths under 11 nm, and grains of 30 nm would bring the mean down to 0.924 W/(m K).

The potential has no spins, so magnetic order, its heat capacity and its coupling to the lattice are left out. In S54 43% of the rms force at 600 K isn't harmonic, so its values at that temperature and above are rough. For Na in S54 58% of the rms force isn't harmonic at 300 K, so that element's motion is rough from there. No separate long-range electric term is added to the phonons, so the splitting of longitudinal from transverse optical modes is missing at Γ and rough near it. The values are for a perfect crystal, and assume that the phase survives at each temperature.

The mesh misses the longest sound waves, which its part of the bar doesn't cover. In other structures that left the conductivity too low as a rule, most of all when cold.

By direction the mesh's error is larger. At 300 K, the run with sampled wave vectors gives 1.47 ± 0.05, 1.01 ± 0.03 and 1.59 ± 0.06 W/(m K) along a, b and c of S54, against 1.19, 1.13 and 1.25.

## Inelastic neutron scattering of polymorph S54

The phonons here are calculated in the learned interatomic potential that was used for the structure search.

A neutron that creates a phonon loses that phonon's energy, so the scattering at each momentum transfer Q maps the spectrum. For one mode of angular frequency ω and eigenvector e, the strength is |Σ b·exp(−Q·U·Q/2)·(Q·e)/√m|²·(n + 1)·ħ/(2ω). Σ runs over the primitive cell's N atoms, b is the natural element's coherent scattering length in pymatgen's table, U the atom's mean square displacement, m its mass and n the mode's occupation. The dynamical matrix is taken at Q with the atoms' positions in its phases, so e already holds the phase factor through which the atoms interfere. S(Q, E) is the sum of the strengths in an energy bin, averaged over the directions of Q, and divided by N and by the bin's width. Modes under 0.1 THz are left out.

### Polymorph S54

The phonons are the learned potential's, from a supercell of 234 atoms. In each of 40 shells of Q, 0.25 1/Å thick, 100 vectors were drawn at random. The table gives S(Q, E) in thousandths of fm² per meV and atom, averaged over ranges of Q in 1/Å. Empty rows are skipped. Below the optical modes the scattering comes from few of the vectors, and is the least sure. Warming fills the low modes, but its thermal factor also weakens every one-phonon line, so the warm spectrum can lie under the cold one at high energies.

| Energy (meV) | 20 K, Q 0 to 2 | 20 K, Q 2 to 4 | 20 K, Q 4 to 6 | 20 K, Q 6 to 8 | 20 K, Q 8 to 10 | 300 K, Q 2 to 10 |
| --- | --- | --- | --- | --- | --- | --- |
| 0.0 to 2.1 | 1.0 | 35.8 | 74.4 | 141.8 | 240.3 | 688.4 |
| 2.1 to 4.3 | 1.0 | 40.8 | 127.3 | 197.8 | 276.8 | 608.7 |
| 4.3 to 6.4 | 2.7 | 65.2 | 170.9 | 261.2 | 429.7 | 607.3 |
| 6.4 to 8.5 | 6.8 | 85.7 | 219.3 | 350.2 | 568.8 | 579.0 |
| 8.5 to 10.7 | 6.4 | 68.7 | 167.1 | 284.0 | 475.1 | 386.9 |
| 10.7 to 12.8 | 6.8 | 62.9 | 163.4 | 276.9 | 429.1 | 305.9 |
| 12.8 to 14.9 | 8.7 | 77.7 | 189.1 | 336.5 | 500.0 | 323.8 |
| 14.9 to 17.1 | 8.1 | 58.4 | 152.6 | 269.4 | 404.0 | 236.6 |
| 17.1 to 19.2 | 9.7 | 64.5 | 165.7 | 304.1 | 446.9 | 239.0 |
| 19.2 to 21.3 | 6.2 | 42.1 | 100.3 | 182.3 | 278.7 | 140.3 |
| 21.3 to 23.4 | 4.8 | 33.2 | 79.8 | 145.6 | 208.0 | 104.6 |
| 23.4 to 25.6 | 2.8 | 24.2 | 56.5 | 98.0 | 151.2 | 72.2 |
| 25.6 to 27.7 | 2.6 | 20.7 | 50.3 | 97.2 | 132.9 | 64.1 |
| 27.7 to 29.8 | 3.8 | 27.4 | 70.8 | 132.8 | 191.1 | 87.6 |
| 29.8 to 32.0 | 5.3 | 48.7 | 120.5 | 225.3 | 321.7 | 141.0 |
| 32.0 to 34.1 | 5.7 | 36.9 | 91.8 | 175.9 | 250.0 | 105.8 |
| 34.1 to 36.2 | 5.6 | 27.9 | 70.5 | 129.8 | 187.3 | 77.8 |
| 36.2 to 38.4 | 5.2 | 24.7 | 64.0 | 117.3 | 167.2 | 66.9 |
| 38.4 to 40.5 | 3.4 | 14.1 | 42.1 | 74.2 | 103.9 | 42.3 |
| 40.5 to 42.6 | 2.3 | 10.2 | 29.3 | 54.3 | 76.7 | 29.9 |
| 42.6 to 44.8 | 2.3 | 8.4 | 28.3 | 48.1 | 67.7 | 26.0 |
| 44.8 to 46.9 | 1.2 | 5.4 | 17.2 | 30.1 | 42.4 | 16.1 |
| 46.9 to 49.0 | 0.7 | 3.4 | 11.0 | 19.6 | 30.2 | 10.6 |
| 72.5 to 74.6 | 0.6 | 3.1 | 8.2 | 12.9 | 20.6 | 7.6 |
| 74.6 to 76.7 | 0.4 | 2.5 | 6.2 | 9.6 | 16.7 | 5.8 |
| 76.7 to 78.9 | 0.0 | 0.2 | 0.5 | 0.5 | 1.1 | 0.4 |
| 78.9 to 81.0 | 0.8 | 4.7 | 11.4 | 21.2 | 33.7 | 12.0 |
| 81.0 to 83.1 | 0.1 | 0.5 | 1.4 | 2.8 | 3.7 | 1.4 |

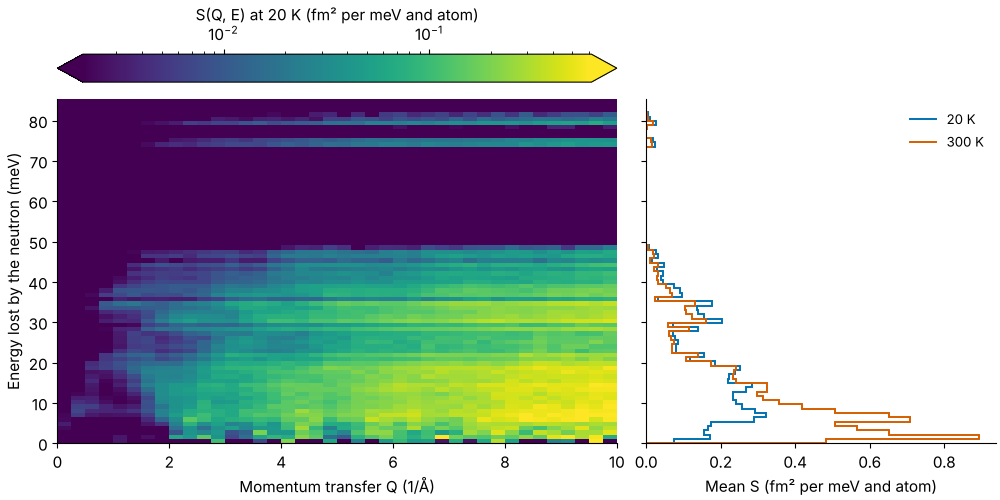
The coherent one-phonon scattering by a powder of S54 at 20 K (left, on a logarithmic scale), and its mean over Q from 2 to 10 1/Å at two temperatures (right). The speckle comes from sampling 100 vectors in each shell of Q.

These are the peaks of the mean spectrum at 20 K. A peak is a bin, 1.07 meV wide, that stands over three combined standard errors above the dip between it and any higher one. The search starts after the first bin that lies wholly above 0.1 THz, and at most the ten highest are listed.

| Energy (meV) | THz | S (fm² per meV and atom) | Standard error of S over ten batches of directions |
| --- | --- | --- | --- |
| 6.9 | 1.68 | 0.3203 | ±0.0082 |
| 14.4 | 3.48 | 0.2832 | ±0.0036 |
| 18.7 | 4.51 | 0.2525 | ±0.0027 |
| 21.8 | 5.28 | 0.1543 | ±0.0045 |
| 28.2 | 6.83 | 0.1399 | ±0.0026 |
| 30.4 | 7.34 | 0.2033 | ±0.0031 |
| 34.6 | 8.38 | 0.1754 | ±0.0024 |
| 36.8 | 8.89 | 0.0970 | ±0.0009 |
| 42.1 | 10.18 | 0.0446 | ±0.0007 |
| 44.2 | 10.69 | 0.0476 | ±0.0006 |

### Limits

As a test, six supercells were drawn from the harmonic phonons' own distribution of displacements, with zero-point motion. This is the rms force that the harmonic constants miss in them, as a share of the whole, at the first of 100, 300 and 600 K where it passes 40%. A large share need not shift an element's mean frequency much.

| T (K) | All atoms of S54 | O | Na | Cl | Cr |
| --- | --- | --- | --- | --- | --- |
| 300 | 25% | 21% | 58% | 26% | 22% |
| 600 | 43% | 27% | 85% | 45% | 30% |

The bars cover the sampling alone. Incoherent scattering, absorption, scattering by several phonons and the modes' widths are left out, as is which Q and E an instrument can reach. In S54 43% of the rms force at 600 K isn't harmonic, so its values at that temperature and above are rough. For Na in S54 58% of the rms force isn't harmonic at 300 K, so that element's motion is rough from there. No separate long-range electric term is added to the phonons, so the splitting of longitudinal from transverse optical modes is missing at Γ and rough near it. The potential has no spins, and magnetic scattering is left out.

## Powder patterns and thermal motion of polymorph S54

DFT here is VASP in r²SCAN+rVV10.

The phonons here are calculated in the learned interatomic potential that was used for the structure search.

A powder pattern is how a laboratory would recognise the phase. The lines' places follow from the cell by Bragg's law, λ = 2d sin θ, and their strengths from the structure factor F = Σ f·exp(−2π² g·U·g)·exp(2πi g·r), summed over the atoms. Here g is the reciprocal vector of length 1/d, r an atom's place, U its tensor of mean square displacements, and f its scattering strength. For X-rays f starts at the atomic number and falls with sin θ/λ, and for neutrons it's a fixed length, which doesn't grow with the atomic number. Both come from standard tables for neutral, natural atoms. The wavelength is set to λ = 1.5406 Å (copper Kα₁) throughout.

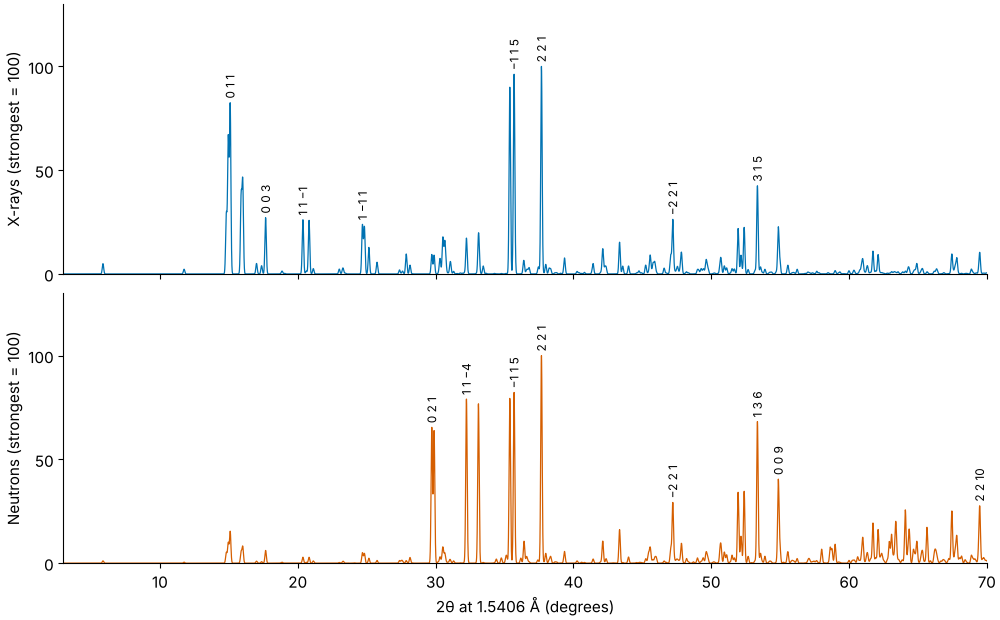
The calculated powder pattern of S54, for X-rays (top) and neutrons (bottom). Lines are given a full width of 0.12°, and some strong peaks are labelled, in the conventional cell of S54, by the reflection that adds the most at their top.

### Polymorph S54

DFT's static cell, in P1, has a = 6.062, b = 6.076 and c = 15.242 Å, with α = 79.7°, β = 88.7° and γ = 79.0°. The thermal strain comes from the learned potential's phonons in twelve strained cells. To first order it is the elastic compliance times Σ E·γ/V, where E is a mode's energy with its zero-point part, γ its Grüneisen tensor and V the volume. At 300 K that gives 0.81%, 1.17% and 0.26% along a, b and c. The cell then has a = 6.112, b = 6.147 and c = 15.282 Å, with α = 79.9°, β = 88.5° and γ = 77.8°, which is 1.9% larger in volume. The fractional coordinates are left as DFT's.

#### Thermal motion

An atom of mass m has U = Σ E·e·e*/(m·ω²), averaged over the mesh's wave vectors and summed over the branches, where E is a mode's energy with its zero-point part and e the atom's part of its eigenvector. These come from the learned potential's harmonic phonons, on a mesh of 12×12×4. A finite mesh misses a little of the longest waves' motion. At 300 K the distinct sites have the following, in Å², with B = 8π²U for the mean.

| Element and Wyckoff letter | x | y | z | Least U | Middle | Greatest | Mean U | B |
| --- | --- | --- | --- | --- | --- | --- | --- | --- |
| O a | 0.3480 | 0.4045 | 0.9961 | 0.0092 | 0.0097 | 0.0175 | 0.0121 | 0.96 |
| O a | 0.8412 | 0.2414 | 0.3232 | 0.0091 | 0.0103 | 0.0196 | 0.0130 | 1.02 |
| Na a | 0.5550 | 0.5227 | 0.3225 | 0.0126 | 0.0448 | 0.0735 | 0.0436 | 3.44 |
| Na a | 0.0612 | 0.6875 | 0.9946 | 0.0125 | 0.0348 | 0.0851 | 0.0441 | 3.48 |
| Cl a | 0.1927 | 0.9770 | 0.1050 | 0.0103 | 0.0119 | 0.0220 | 0.0147 | 1.16 |
| Cl a | 0.7381 | 0.2500 | 0.5259 | 0.0106 | 0.0146 | 0.0242 | 0.0165 | 1.30 |
| Cl a | 0.1947 | 0.7797 | 0.5447 | 0.0103 | 0.0151 | 0.0245 | 0.0166 | 1.31 |
| Cl a | 0.7454 | 0.7823 | 0.4381 | 0.0099 | 0.0148 | 0.0243 | 0.0163 | 1.29 |
| Cl a | 0.2044 | 0.3306 | 0.4396 | 0.0107 | 0.0142 | 0.0239 | 0.0163 | 1.28 |
| Cl a | 0.7589 | 0.6503 | 0.6603 | 0.0110 | 0.0136 | 0.0266 | 0.0171 | 1.35 |
| Cl a | 0.1724 | 0.2405 | 0.6581 | 0.0098 | 0.0134 | 0.0261 | 0.0165 | 1.30 |
| Cl a | 0.2101 | 0.8787 | 0.3254 | 0.0097 | 0.0111 | 0.0303 | 0.0170 | 1.34 |
| Cl a | 0.7018 | 0.9199 | 0.2117 | 0.0106 | 0.0121 | 0.0212 | 0.0146 | 1.15 |
| Cl a | 0.2450 | 0.3903 | 0.2019 | 0.0107 | 0.0125 | 0.0207 | 0.0146 | 1.15 |
| Cl a | 0.2308 | 0.6009 | 0.7939 | 0.0118 | 0.0128 | 0.0213 | 0.0153 | 1.21 |
| Cl a | 0.6899 | 0.1542 | 0.7731 | 0.0109 | 0.0127 | 0.0235 | 0.0157 | 1.24 |
| Cl a | 0.7446 | 0.4235 | 0.1169 | 0.0102 | 0.0123 | 0.0216 | 0.0147 | 1.16 |
| Cl a | 0.6721 | 0.0038 | 0.9926 | 0.0093 | 0.0115 | 0.0260 | 0.0156 | 1.23 |
| Cl a | 0.1869 | 0.0949 | 0.8770 | 0.0110 | 0.0125 | 0.0217 | 0.0151 | 1.19 |
| Cl a | 0.7446 | 0.5394 | 0.8842 | 0.0106 | 0.0124 | 0.0244 | 0.0158 | 1.25 |
| Cr a | 0.9607 | 0.3789 | 0.7732 | 0.0080 | 0.0102 | 0.0153 | 0.0112 | 0.88 |
| Cr a | 0.9770 | 0.0615 | 0.4260 | 0.0081 | 0.0104 | 0.0153 | 0.0113 | 0.89 |
| Cr a | 0.9712 | 0.5086 | 0.5449 | 0.0080 | 0.0118 | 0.0169 | 0.0122 | 0.96 |
| Cr a | 0.9722 | 0.1452 | 0.2227 | 0.0079 | 0.0090 | 0.0134 | 0.0101 | 0.80 |
| Cr a | 0.4661 | 0.3094 | 0.8929 | 0.0082 | 0.0091 | 0.0133 | 0.0102 | 0.81 |
| Cr a | 0.4697 | 0.2032 | 0.0962 | 0.0080 | 0.0088 | 0.0127 | 0.0099 | 0.78 |

| T (K) | Mean U of O | Mean U of Na | Mean U of Cl | Mean U of Cr |
| --- | --- | --- | --- | --- |
| 0 | 0.0035 | 0.0077 | 0.0032 | 0.0019 |
| 100 | 0.0056 | 0.0161 | 0.0061 | 0.0042 |
| 200 | 0.0089 | 0.0297 | 0.0108 | 0.0074 |
| 300 | 0.0126 | 0.0439 | 0.0158 | 0.0108 |
| 400 | 0.0163 | 0.0582 | 0.0208 | 0.0143 |
| 600 | 0.0240 | 0.0869 | 0.0310 | 0.0212 |
| 900 | 0.0356 | 0.1301 | 0.0463 | 0.0318 |

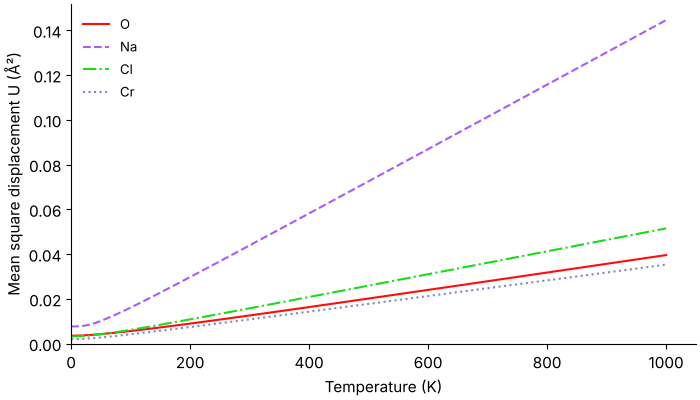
The harmonic mean square displacement along one direction in S54, averaged over directions and over each element's atoms. What remains at 0 K is zero-point motion.

#### The strongest X-ray line, worked through

For 2 2 1, d = 2.3851 Å, so 2θ = 37.68° and sin θ/λ = 0.2096 per Å. Each element's sum is over its atoms in the calculated cell of 26, and holds their phases and thermal factors.

| Element | f (electrons) | Sum, real part | Imaginary part |
| --- | --- | --- | --- |
| O | 5.46 | −1.875 | 0.062 |
| Na | 8.20 | −1.682 | 0.158 |
| Cl | 11.71 | −14.363 | 3.117 |
| Cr | 17.93 | −5.547 | 1.165 |

Adding f times each sum gives |F| = 297.6 electrons. The line's strength is |F|² times the number of equivalent reflections, 2, times the Lorentz and polarisation factor (1 + cos²2θ)/(sin²θ·cos θ) = 16.5. Neutrons have the same form without the factor 1 + cos²2θ.

#### Lines

From 2θ = 3.1° to 70°, 201 distinct reflections reach 1% of the strongest for X-rays or for neutrons. These are the 150 strongest. Reflections that overlap are listed apart.

| h k l | d (Å) | 2θ (°) | Equivalents | X-ray F (electrons) | X-ray strength (strongest = 100) | Neutron F (fm) | Neutron strength (strongest = 100) |
| --- | --- | --- | --- | --- | --- | --- | --- |
| 0 0 1 | 15.0463 | 5.87 | 2 | 9.8 | 5.0 | 3.0 | 1.1 |
| 0 0 2 | 7.5231 | 11.75 | 2 | 13.3 | 2.3 | 4.0 | 0.5 |
| 1 0 0 | 5.9727 | 14.82 | 2 | 59.3 | 28.3 | 16.4 | 5.1 |
| 0 1 0 | 5.9168 | 14.96 | 2 | 90.4 | 64.5 | 22.8 | 9.6 |
| 0 1 1 | 5.8625 | 15.10 | 2 | 102.3 | 80.9 | 28.9 | 15.2 |
| 1 0 −1 | 5.5717 | 15.89 | 2 | 72.3 | 36.4 | 18.0 | 5.3 |
| 1 0 1 | 5.5312 | 16.01 | 2 | 79.6 | 43.5 | 22.0 | 7.8 |
| 0 1 −1 | 5.2082 | 17.01 | 2 | 28.9 | 5.1 | 8.2 | 1.0 |
| 0 1 2 | 5.0990 | 17.38 | 2 | 26.2 | 4.0 | 7.2 | 0.7 |
| 0 0 3 | 5.0154 | 17.67 | 2 | 69.5 | 27.1 | 21.4 | 6.1 |
| 1 1 −1 | 4.3547 | 20.38 | 2 | 79.1 | 26.2 | 16.8 | 2.9 |
| 1 1 2 | 4.2626 | 20.82 | 2 | 80.4 | 25.8 | 17.1 | 2.8 |
| 0 1 3 | 4.2010 | 21.13 | 2 | 25.7 | 2.6 | 10.6 | 1.1 |
| 1 0 −3 | 3.8611 | 23.02 | 2 | 26.8 | 2.3 | 6.3 | 0.3 |
| 1 −1 1 | 3.6022 | 24.69 | 2 | 91.5 | 23.5 | 26.8 | 5.0 |
| −1 1 2 | 3.5817 | 24.84 | 2 | 90.2 | 22.5 | 25.9 | 4.6 |
| 0 1 −3 | 3.5361 | 25.16 | 2 | 69.0 | 12.8 | 18.8 | 2.4 |
| 0 1 4 | 3.4566 | 25.75 | 2 | 46.9 | 5.6 | 14.2 | 1.3 |
| 1 −1 2 | 3.2541 | 27.39 | 2 | 29.3 | 1.9 | 14.8 | 1.2 |
| 1 0 −4 | 3.1983 | 27.87 | 2 | 66.6 | 9.6 | 14.8 | 1.2 |
| 1 0 4 | 3.1678 | 28.15 | 2 | 44.7 | 4.2 | 22.4 | 2.7 |
| 0 2 1 | 3.0028 | 29.73 | 2 | 70.3 | 9.3 | 115.4 | 65.1 |
| 2 0 0 | 2.9864 | 29.90 | 2 | 69.4 | 9.0 | 114.6 | 63.6 |
| 1 2 1 | 2.9449 | 30.33 | 2 | 62.5 | 7.1 | 25.3 | 3.0 |
| 2 1 0 | 2.9256 | 30.53 | 2 | 96.3 | 16.6 | 36.3 | 6.1 |
| 2 1 1 | 2.9131 | 30.67 | 2 | 88.7 | 13.9 | 31.3 | 4.5 |
| 1 2 0 | 2.9058 | 30.74 | 2 | 55.8 | 5.5 | 14.0 | 0.9 |
| 1 −1 3 | 2.8790 | 31.04 | 2 | 32.3 | 1.8 | 17.7 | 1.4 |
| 1 2 2 | 2.8745 | 31.09 | 2 | 52.8 | 4.8 | 11.8 | 0.6 |
| 1 1 −4 | 2.7742 | 32.24 | 2 | 103.8 | 17.1 | 137.1 | 78.9 |
| 1 1 5 | 2.7032 | 33.11 | 2 | 103.1 | 15.9 | 138.7 | 76.8 |
| 1 0 −5 | 2.6990 | 33.17 | 2 | 63.6 | 6.0 | 1.2 | 0.0 |
| 1 0 5 | 2.6760 | 33.46 | 2 | 51.3 | 3.9 | 9.2 | 0.3 |
| 0 2 −2 | 2.6041 | 34.41 | 2 | 6.3 | 0.1 | 22.9 | 1.9 |
| 2 0 −3 | 2.5780 | 34.77 | 2 | 12.5 | 0.2 | 25.9 | 2.4 |
| 2 0 3 | 2.5540 | 35.11 | 2 | 12.9 | 0.2 | 26.2 | 2.5 |
| 0 2 4 | 2.5495 | 35.17 | 2 | 7.1 | 0.1 | 24.9 | 2.2 |
| 1 −1 4 | 2.5344 | 35.39 | 2 | 263.5 | 90.0 | 149.9 | 79.4 |
| −1 1 5 | 2.5130 | 35.70 | 2 | 267.3 | 90.9 | 153.3 | 81.7 |
| 0 1 −5 | 2.5124 | 35.71 | 2 | 62.6 | 5.0 | 9.0 | 0.3 |
| −1 2 1 | 2.4802 | 36.19 | 2 | 8.4 | 0.1 | 26.8 | 2.4 |
| 0 1 6 | 2.4673 | 36.38 | 2 | 53.6 | 3.5 | 6.1 | 0.1 |
| −2 1 1 | 2.4647 | 36.42 | 2 | 39.1 | 1.9 | 51.2 | 8.8 |
| 1 −2 0 | 2.4533 | 36.60 | 2 | 36.7 | 1.6 | 29.1 | 2.8 |
| −1 2 2 | 2.4412 | 36.79 | 2 | 49.9 | 3.0 | 13.7 | 0.6 |
| 2 1 4 | 2.3983 | 37.47 | 2 | 51.6 | 3.0 | 11.9 | 0.4 |
| 2 2 1 | 2.3851 | 37.68 | 2 | 297.6 | 100.0 | 178.2 | 100.0 |
| 1 −2 1 | 2.3664 | 37.99 | 2 | 51.8 | 3.0 | 32.4 | 3.3 |
| 1 2 −3 | 2.3519 | 38.24 | 2 | 45.1 | 2.2 | 17.6 | 0.9 |
| −1 2 3 | 2.3448 | 38.36 | 2 | 37.9 | 1.6 | 26.4 | 2.1 |
| 2 −1 2 | 2.2885 | 39.34 | 2 | 45.7 | 2.1 | 29.9 | 2.6 |
| 1 2 5 | 2.2870 | 39.37 | 2 | 66.7 | 4.6 | 18.1 | 1.0 |
| −2 1 3 | 2.2867 | 39.37 | 2 | 33.8 | 1.2 | 28.3 | 2.3 |
| 2 2 −2 | 2.1774 | 41.44 | 2 | 56.0 | 2.9 | 24.5 | 1.6 |
| −2 1 4 | 2.1428 | 42.14 | 2 | 103.3 | 9.4 | 60.2 | 9.4 |
| 1 2 −4 | 2.1357 | 42.28 | 2 | 56.8 | 2.8 | 6.7 | 0.1 |
| 2 2 4 | 2.1313 | 42.38 | 2 | 56.3 | 2.8 | 26.0 | 1.7 |
| 1 −2 3 | 2.0855 | 43.35 | 2 | 136.1 | 15.3 | 81.2 | 16.2 |
| 1 2 6 | 2.0751 | 43.58 | 2 | 68.0 | 3.8 | 11.5 | 0.3 |
| −1 2 5 | 2.0561 | 44.00 | 2 | 69.3 | 3.8 | 35.0 | 2.9 |
| 1 3 0 | 2.0027 | 45.24 | 2 | 69.4 | 3.6 | 26.7 | 1.6 |
| 0 3 2 | 1.9943 | 45.44 | 2 | 30.4 | 0.7 | 44.0 | 4.4 |
| 3 1 −1 | 1.9895 | 45.56 | 2 | 72.9 | 3.9 | 29.7 | 2.0 |
| 2 −1 4 | 1.9895 | 45.56 | 2 | 62.6 | 2.9 | 34.9 | 2.7 |
| −2 1 5 | 1.9874 | 45.61 | 2 | 65.0 | 3.1 | 37.6 | 3.2 |
| 1 3 3 | 1.9810 | 45.76 | 2 | 71.0 | 3.7 | 26.8 | 1.6 |
| 2 1 6 | 1.9788 | 45.82 | 2 | 52.8 | 2.0 | 4.5 | 0.0 |
| 3 1 2 | 1.9750 | 45.91 | 2 | 76.3 | 4.2 | 31.5 | 2.2 |
| 3 0 1 | 1.9710 | 46.01 | 2 | 35.3 | 0.9 | 33.7 | 2.5 |
| 0 2 −5 | 1.9480 | 46.59 | 2 | 63.0 | 2.8 | 21.8 | 1.0 |
| 2 0 −6 | 1.9306 | 47.03 | 2 | 64.1 | 2.8 | 20.2 | 0.9 |
| 1 −2 4 | 1.9286 | 47.08 | 2 | 90.5 | 5.6 | 46.9 | 4.7 |
| −2 2 1 | 1.9235 | 47.21 | 2 | 194.8 | 25.9 | 116.7 | 28.8 |
| 2 0 6 | 1.9105 | 47.56 | 2 | 63.5 | 2.7 | 18.7 | 0.7 |
| 0 2 7 | 1.9024 | 47.77 | 2 | 65.2 | 2.8 | 22.5 | 1.0 |
| −1 2 6 | 1.8996 | 47.85 | 2 | 119.7 | 9.5 | 66.7 | 9.2 |
| 0 3 4 | 1.8860 | 48.21 | 2 | 38.8 | 1.0 | 32.7 | 2.2 |
| 1 3 −2 | 1.8575 | 49.00 | 2 | 50.7 | 1.6 | 34.6 | 2.4 |
| 2 3 2 | 1.8477 | 49.28 | 2 | 58.7 | 2.1 | 19.0 | 0.7 |
| 3 1 −3 | 1.8432 | 49.41 | 2 | 44.9 | 1.2 | 31.9 | 2.0 |
| 2 −1 5 | 1.8357 | 49.62 | 2 | 87.8 | 4.7 | 45.6 | 4.0 |
| −2 1 6 | 1.8336 | 49.68 | 2 | 65.3 | 2.6 | 30.5 | 1.8 |
| 3 2 2 | 1.8303 | 49.78 | 2 | 56.0 | 1.9 | 24.2 | 1.1 |
| 2 −2 2 | 1.8011 | 50.64 | 2 | 79.2 | 3.6 | 50.1 | 4.7 |
| 1 0 −8 | 1.7994 | 50.69 | 2 | 65.8 | 2.5 | 42.1 | 3.3 |
| 0 3 5 | 1.7983 | 50.73 | 2 | 79.7 | 3.7 | 48.1 | 4.3 |
| −2 2 4 | 1.7908 | 50.95 | 2 | 81.7 | 3.8 | 52.6 | 5.1 |
| 1 −1 7 | 1.7851 | 51.13 | 2 | 66.3 | 2.5 | 44.5 | 3.7 |
| −1 1 8 | 1.7726 | 51.51 | 2 | 67.4 | 2.5 | 45.8 | 3.8 |
| 3 0 −4 | 1.7674 | 51.68 | 2 | 63.7 | 2.3 | 34.6 | 2.2 |
| 1 3 −3 | 1.7586 | 51.95 | 2 | 197.8 | 21.5 | 136.8 | 33.7 |
| 3 0 4 | 1.7520 | 52.17 | 2 | 121.8 | 8.1 | 80.5 | 11.6 |
| 3 1 −4 | 1.7449 | 52.39 | 2 | 204.2 | 22.4 | 139.5 | 34.6 |
| 0 3 −3 | 1.7361 | 52.68 | 2 | 62.9 | 2.1 | 40.5 | 2.9 |
| 3 1 5 | 1.7160 | 53.35 | 2 | 204.4 | 21.6 | 139.8 | 33.7 |
| 1 3 6 | 1.7154 | 53.36 | 2 | 204.0 | 21.5 | 143.2 | 35.4 |
| 0 1 −8 | 1.7091 | 53.58 | 2 | 80.9 | 3.3 | 51.0 | 4.5 |
| 0 3 6 | 1.6997 | 53.90 | 2 | 66.7 | 2.2 | 44.2 | 3.3 |
| 0 0 9 | 1.6718 | 54.87 | 2 | 214.0 | 22.2 | 155.2 | 39.7 |
| 3 0 −5 | 1.6686 | 54.99 | 2 | 111.9 | 6.0 | 69.3 | 7.9 |
| 1 3 −4 | 1.6537 | 55.52 | 2 | 45.9 | 1.0 | 34.0 | 1.9 |
| 3 0 5 | 1.6524 | 55.57 | 2 | 86.7 | 3.5 | 51.0 | 4.2 |
| 0 3 −4 | 1.6344 | 56.24 | 2 | 70.2 | 2.3 | 36.9 | 2.2 |
| 1 −3 3 | 1.5884 | 58.02 | 2 | 9.5 | 0.0 | 66.6 | 6.7 |
| −3 1 5 | 1.5731 | 58.64 | 2 | 11.2 | 0.1 | 70.5 | 7.4 |
| 3 −1 4 | 1.5700 | 58.76 | 2 | 7.5 | 0.0 | 66.9 | 6.6 |
| −1 3 6 | 1.5645 | 58.99 | 2 | 12.3 | 0.1 | 71.7 | 7.6 |
| 4 1 0 | 1.5261 | 60.63 | 2 | 23.7 | 0.2 | 45.5 | 2.9 |
| −2 3 1 | 1.5196 | 60.92 | 2 | 82.9 | 2.6 | 46.3 | 3.0 |
| −3 2 1 | 1.5178 | 60.99 | 2 | 62.9 | 1.5 | 46.6 | 3.0 |
| −2 3 2 | 1.5176 | 61.01 | 2 | 113.3 | 4.9 | 77.9 | 8.5 |
| 3 −2 0 | 1.5108 | 61.31 | 2 | 74.4 | 2.1 | 43.7 | 2.7 |
| 0 4 2 | 1.5014 | 61.73 | 2 | 155.8 | 9.0 | 107.0 | 15.8 |
| 2 1 9 | 1.5009 | 61.76 | 2 | 75.0 | 2.1 | 52.7 | 3.8 |
| 4 0 0 | 1.4932 | 62.11 | 2 | 159.2 | 9.3 | 108.4 | 16.0 |
| −1 2 9 | 1.4876 | 62.37 | 2 | 34.6 | 0.4 | 49.3 | 3.3 |
| 0 2 −8 | 1.4758 | 62.93 | 2 | 30.4 | 0.3 | 87.2 | 10.2 |
| 2 4 2 | 1.4724 | 63.09 | 2 | 35.4 | 0.4 | 97.8 | 12.8 |
| −2 3 4 | 1.4697 | 63.22 | 2 | 31.4 | 0.3 | 39.4 | 2.1 |
| 4 2 1 | 1.4666 | 63.37 | 2 | 34.1 | 0.4 | 95.9 | 12.2 |
| 2 0 −9 | 1.4654 | 63.42 | 2 | 34.3 | 0.4 | 91.6 | 11.1 |
| 2 0 9 | 1.4522 | 64.07 | 2 | 29.1 | 0.3 | 87.4 | 10.0 |
| 3 3 −3 | 1.4516 | 64.10 | 2 | 53.9 | 1.0 | 112.9 | 16.6 |
| 1 3 −6 | 1.4481 | 64.27 | 2 | 53.4 | 1.0 | 40.7 | 2.2 |
| 0 4 −1 | 1.4479 | 64.28 | 2 | 63.0 | 1.4 | 46.5 | 2.8 |
| 4 1 −3 | 1.4465 | 64.35 | 2 | 76.5 | 2.0 | 57.2 | 4.2 |
| 0 2 10 | 1.4460 | 64.38 | 2 | 33.3 | 0.4 | 93.8 | 11.4 |
| 2 −1 8 | 1.4402 | 64.67 | 2 | 39.2 | 0.5 | 65.7 | 5.5 |
| 3 1 −7 | 1.4378 | 64.79 | 2 | 58.0 | 1.1 | 46.3 | 2.7 |
| 4 0 −3 | 1.4353 | 64.92 | 2 | 72.1 | 1.7 | 55.1 | 3.9 |
| 1 4 −2 | 1.4350 | 64.93 | 2 | 94.0 | 2.9 | 67.9 | 5.9 |
| 0 4 5 | 1.4289 | 65.24 | 2 | 66.3 | 1.4 | 50.3 | 3.2 |
| 4 0 3 | 1.4270 | 65.34 | 2 | 70.9 | 1.7 | 54.1 | 3.7 |
| 3 3 6 | 1.4209 | 65.66 | 2 | 54.6 | 1.0 | 116.9 | 17.2 |
| 3 1 8 | 1.4109 | 66.18 | 2 | 62.0 | 1.2 | 50.5 | 3.2 |
| 3 −2 3 | 1.4095 | 66.25 | 2 | 25.3 | 0.2 | 59.8 | 4.4 |
| 1 3 9 | 1.4081 | 66.33 | 2 | 59.8 | 1.1 | 47.6 | 2.8 |
| −1 4 2 | 1.3882 | 67.40 | 2 | 63.6 | 1.2 | 50.6 | 3.1 |
| 2 2 −8 | 1.3871 | 67.47 | 2 | 170.2 | 8.9 | 138.8 | 23.4 |
| 1 1 −10 | 1.3829 | 67.70 | 2 | 85.0 | 2.2 | 53.8 | 3.5 |
| −4 1 1 | 1.3809 | 67.81 | 2 | 108.6 | 3.6 | 77.8 | 7.3 |
| 2 1 10 | 1.3809 | 67.81 | 2 | 66.7 | 1.3 | 39.9 | 1.9 |
| 4 −1 0 | 1.3804 | 67.84 | 2 | 82.2 | 2.0 | 50.6 | 3.1 |
| −2 3 6 | 1.3775 | 68.00 | 2 | 17.1 | 0.1 | 38.7 | 1.8 |
| 3 0 −8 | 1.3745 | 68.17 | 2 | 32.7 | 0.3 | 52.7 | 3.3 |
| 1 1 11 | 1.3621 | 68.88 | 2 | 88.3 | 2.3 | 55.6 | 3.6 |
| −3 2 6 | 1.3530 | 69.41 | 2 | 12.8 | 0.0 | 48.3 | 2.7 |
| 1 4 7 | 1.3525 | 69.43 | 2 | 82.0 | 1.9 | 53.1 | 3.3 |
| 2 2 10 | 1.3516 | 69.49 | 2 | 178.4 | 9.2 | 145.7 | 24.7 |
| 1 −3 6 | 1.3468 | 69.77 | 2 | 20.6 | 0.1 | 39.5 | 1.8 |

### Limits

As a test, six supercells were drawn from the harmonic phonons' own distribution of displacements, with zero-point motion. This is the rms force that the harmonic constants miss in them, as a share of the whole, at the first of 100, 300 and 600 K where it passes 40%. A large share need not shift an element's mean frequency much.

| T (K) | All atoms of S54 | O | Na | Cl | Cr |
| --- | --- | --- | --- | --- | --- |
| 300 | 25% | 21% | 58% | 26% | 22% |
| 600 | 43% | 27% | 85% | 45% | 30% |

Texture, absorption, anomalous scattering and diffuse scattering are left out. The neutron pattern is the nuclei's alone, with no magnetic lines. In S54 43% of the rms force at 600 K isn't harmonic, so its values at that temperature and above are rough. For Na in S54 58% of the rms force isn't harmonic at 300 K, so that element's motion is rough from there. No separate long-range electric term is added to the phonons, so the splitting of longitudinal from transverse optical modes is missing at Γ and rough near it.

## Local structure and the atoms' vibrations of polymorph S54

The phonons here are calculated in the learned interatomic potential that was used for the structure search.

Total scattering and X-ray absorption fine structure see distances between atoms, blurred by vibration. Neighbours tend to move together, so the blur is less than their separate motions would give. For two atoms joined by the unit vector d, the mean square relative displacement is σ² = d·U₁·d + d·U₂·d − 2⟨(d·u₁)(d·u₂)⟩, where U is an atom's own mean square displacement and the last term is summed over all the phonons with their phases.

### Polymorph S54

The phonons are the learned potential's, from a supercell of 234 atoms and a mesh of 12×12×4 wave vectors. Distances are those of its static structure, with no thermal expansion.

#### Near contacts

Each row is a set of contacts that symmetry makes equal, in the first shell of its two elements. Two elements are listed if their shortest distance is within 1.25 times the larger of their nearest-neighbour distances. A shell ends at the widest gap in their distances that begins within 1.35 times the shortest. σ² is in Å². The last column is the share of the two atoms' separate motion at 300 K that their moving together removes.

| Pair | Length (Å) | In the primitive cell | σ² at 20 K | σ² at 100 K | σ² at 200 K | σ² at 300 K | σ² at 450 K | σ² at 600 K | Correlation |
| --- | --- | --- | --- | --- | --- | --- | --- | --- | --- |
| Na–O | 2.197 | 1 | 0.0046 | 0.0048 | 0.0059 | 0.0074 | 0.0100 | 0.0128 | 68% |
| Na–O | 2.205 | 1 | 0.0047 | 0.0049 | 0.0060 | 0.0076 | 0.0103 | 0.0132 | 67% |
| Cl–O | 2.795 | 1 | 0.0037 | 0.0038 | 0.0045 | 0.0056 | 0.0075 | 0.0096 | 73% |
| Cl–O | 2.806 | 1 | 0.0037 | 0.0039 | 0.0046 | 0.0058 | 0.0077 | 0.0099 | 72% |
| Cl–O | 3.042 | 1 | 0.0053 | 0.0060 | 0.0082 | 0.0110 | 0.0156 | 0.0203 | 61% |
| Cl–O | 3.048 | 1 | 0.0053 | 0.0060 | 0.0081 | 0.0109 | 0.0154 | 0.0201 | 66% |
| Cl–O | 3.073 | 1 | 0.0053 | 0.0060 | 0.0082 | 0.0110 | 0.0156 | 0.0204 | 55% |
| Cl–O | 3.095 | 1 | 0.0053 | 0.0060 | 0.0083 | 0.0111 | 0.0157 | 0.0204 | 53% |
| Cl–O | 3.108 | 1 | 0.0055 | 0.0062 | 0.0086 | 0.0116 | 0.0165 | 0.0215 | 62% |
| Cl–O | 3.120 | 1 | 0.0055 | 0.0063 | 0.0087 | 0.0117 | 0.0166 | 0.0217 | 60% |
| Cl–O | 3.148 | 1 | 0.0047 | 0.0057 | 0.0081 | 0.0109 | 0.0155 | 0.0202 | 53% |
| Cl–O | 3.150 | 1 | 0.0047 | 0.0056 | 0.0081 | 0.0109 | 0.0154 | 0.0201 | 52% |
| Cl–O | 3.160 | 1 | 0.0055 | 0.0063 | 0.0088 | 0.0118 | 0.0168 | 0.0219 | 63% |
| Cl–O | 3.174 | 1 | 0.0047 | 0.0057 | 0.0082 | 0.0110 | 0.0157 | 0.0204 | 50% |
| Cl–O | 3.178 | 1 | 0.0047 | 0.0056 | 0.0080 | 0.0107 | 0.0152 | 0.0198 | 50% |
| Cl–O | 3.198 | 1 | 0.0056 | 0.0064 | 0.0090 | 0.0121 | 0.0172 | 0.0225 | 53% |
| Cr–O | 1.841 | 1 | 0.0022 | 0.0023 | 0.0023 | 0.0026 | 0.0031 | 0.0038 | 86% |
| Cr–O | 1.842 | 1 | 0.0022 | 0.0023 | 0.0024 | 0.0026 | 0.0031 | 0.0038 | 86% |
| Cr–O | 1.852 | 1 | 0.0023 | 0.0023 | 0.0024 | 0.0027 | 0.0032 | 0.0039 | 85% |
| Cr–O | 1.852 | 1 | 0.0023 | 0.0023 | 0.0024 | 0.0027 | 0.0032 | 0.0039 | 86% |
| Na–Cl | 2.723 | 1 | 0.0051 | 0.0065 | 0.0097 | 0.0135 | 0.0195 | 0.0256 | 41% |
| Na–Cl | 2.751 | 1 | 0.0053 | 0.0067 | 0.0100 | 0.0139 | 0.0201 | 0.0264 | 38% |
| Na–Cl | 2.862 | 1 | 0.0085 | 0.0125 | 0.0211 | 0.0305 | 0.0450 | 0.0596 | 33% |
| Na–Cl | 2.945 | 1 | 0.0100 | 0.0161 | 0.0284 | 0.0414 | 0.0613 | 0.0813 | 33% |
| Na–Cl | 2.952 | 1 | 0.0091 | 0.0139 | 0.0239 | 0.0347 | 0.0513 | 0.0681 | 26% |
| Na–Cl | 2.970 | 1 | 0.0103 | 0.0171 | 0.0303 | 0.0442 | 0.0655 | 0.0870 | 25% |
| Na–Cl | 2.974 | 1 | 0.0118 | 0.0227 | 0.0414 | 0.0610 | 0.0906 | 0.1205 | 19% |
| Na–Cl | 2.979 | 1 | 0.0123 | 0.0250 | 0.0460 | 0.0679 | 0.1010 | 0.1343 | 21% |
| Na–Cl | 3.010 | 1 | 0.0119 | 0.0231 | 0.0424 | 0.0624 | 0.0928 | 0.1234 | 16% |
| Na–Cl | 3.122 | 1 | 0.0140 | 0.0298 | 0.0557 | 0.0823 | 0.1227 | 0.1632 | 9% |
| Na–Cl | 3.297 | 1 | 0.0138 | 0.0284 | 0.0527 | 0.0778 | 0.1159 | 0.1542 | 4% |
| Na–Cl | 3.340 | 1 | 0.0138 | 0.0279 | 0.0516 | 0.0763 | 0.1136 | 0.1511 | 4% |
| Na–Cl | 3.445 | 1 | 0.0136 | 0.0269 | 0.0498 | 0.0735 | 0.1095 | 0.1456 | 5% |
| Na–Cl | 3.454 | 1 | 0.0139 | 0.0284 | 0.0528 | 0.0780 | 0.1162 | 0.1546 | 4% |
| Cr–Cl | 2.320 | 1 | 0.0025 | 0.0026 | 0.0031 | 0.0039 | 0.0054 | 0.0070 | 87% |
| Cr–Cl | 2.323 | 1 | 0.0025 | 0.0026 | 0.0031 | 0.0040 | 0.0055 | 0.0071 | 84% |
| Cr–Cl | 2.326 | 1 | 0.0025 | 0.0026 | 0.0031 | 0.0040 | 0.0055 | 0.0070 | 82% |
| Cr–Cl | 2.328 | 1 | 0.0025 | 0.0026 | 0.0031 | 0.0040 | 0.0055 | 0.0071 | 83% |
| Cr–Cl | 2.332 | 1 | 0.0025 | 0.0026 | 0.0031 | 0.0040 | 0.0055 | 0.0071 | 79% |
| Cr–Cl | 2.337 | 1 | 0.0026 | 0.0027 | 0.0033 | 0.0042 | 0.0058 | 0.0075 | 82% |
| Cr–Cl | 2.337 | 1 | 0.0025 | 0.0026 | 0.0032 | 0.0041 | 0.0056 | 0.0073 | 80% |
| Cr–Cl | 2.338 | 1 | 0.0025 | 0.0026 | 0.0032 | 0.0041 | 0.0056 | 0.0073 | 81% |
| Cr–Cl | 2.339 | 1 | 0.0026 | 0.0027 | 0.0033 | 0.0042 | 0.0058 | 0.0076 | 82% |
| Cr–Cl | 2.343 | 1 | 0.0025 | 0.0026 | 0.0032 | 0.0042 | 0.0057 | 0.0074 | 81% |
| Cr–Cl | 2.344 | 1 | 0.0026 | 0.0027 | 0.0033 | 0.0042 | 0.0058 | 0.0075 | 81% |
| Cr–Cl | 2.349 | 1 | 0.0026 | 0.0028 | 0.0034 | 0.0044 | 0.0061 | 0.0079 | 80% |
| Cr–Cl | 2.350 | 1 | 0.0027 | 0.0028 | 0.0035 | 0.0046 | 0.0063 | 0.0082 | 81% |
| Cr–Cl | 2.352 | 1 | 0.0026 | 0.0027 | 0.0034 | 0.0044 | 0.0060 | 0.0078 | 81% |
| Cr–Cl | 2.355 | 1 | 0.0026 | 0.0027 | 0.0034 | 0.0044 | 0.0061 | 0.0079 | 85% |
| Cr–Cl | 2.356 | 1 | 0.0026 | 0.0028 | 0.0035 | 0.0045 | 0.0062 | 0.0080 | 81% |
| Cr–Cl | 2.361 | 1 | 0.0027 | 0.0028 | 0.0035 | 0.0046 | 0.0064 | 0.0083 | 80% |
| Cr–Cl | 2.362 | 1 | 0.0027 | 0.0028 | 0.0035 | 0.0045 | 0.0063 | 0.0082 | 82% |
| Cr–Cl | 2.362 | 1 | 0.0026 | 0.0028 | 0.0035 | 0.0045 | 0.0062 | 0.0081 | 77% |
| Cr–Cl | 2.363 | 1 | 0.0027 | 0.0028 | 0.0035 | 0.0046 | 0.0064 | 0.0083 | 80% |
| Cr–Cl | 2.364 | 1 | 0.0027 | 0.0029 | 0.0036 | 0.0047 | 0.0066 | 0.0085 | 84% |
| Cr–Cl | 2.366 | 1 | 0.0027 | 0.0028 | 0.0036 | 0.0047 | 0.0065 | 0.0084 | 79% |
| Cr–Cl | 2.367 | 1 | 0.0028 | 0.0029 | 0.0037 | 0.0049 | 0.0068 | 0.0088 | 80% |
| Cr–Cl | 2.372 | 1 | 0.0028 | 0.0029 | 0.0038 | 0.0049 | 0.0069 | 0.0090 | 83% |
| Cr–Cl | 2.373 | 1 | 0.0028 | 0.0029 | 0.0037 | 0.0049 | 0.0068 | 0.0088 | 81% |
| Cr–Cl | 2.376 | 1 | 0.0028 | 0.0030 | 0.0039 | 0.0051 | 0.0071 | 0.0092 | 78% |
| Cr–Cl | 2.381 | 1 | 0.0028 | 0.0029 | 0.0038 | 0.0049 | 0.0069 | 0.0089 | 76% |
| Cr–Cl | 2.397 | 1 | 0.0029 | 0.0032 | 0.0042 | 0.0055 | 0.0077 | 0.0101 | 77% |
| Cr–Cl | 2.450 | 1 | 0.0031 | 0.0034 | 0.0046 | 0.0062 | 0.0088 | 0.0115 | 70% |
| Cr–Cl | 2.451 | 1 | 0.0031 | 0.0033 | 0.0045 | 0.0060 | 0.0086 | 0.0112 | 70% |
| Cr–Cl | 2.451 | 1 | 0.0031 | 0.0034 | 0.0046 | 0.0062 | 0.0089 | 0.0116 | 72% |
| Cr–Cl | 2.465 | 1 | 0.0032 | 0.0035 | 0.0049 | 0.0066 | 0.0093 | 0.0122 | 68% |

Where a shell is narrow, a measurement sees its thermal σ² and the static variance of its lengths added together. By kind, and split at any gap of over 0.2 Å, these are:

| Pair | Contacts in the primitive cell | Mean length (Å) | Static variance (Å²) | Thermal σ² at 20 K (Å²) | At 300 K | Range of lengths (Å) | Range of σ² at 300 K |
| --- | --- | --- | --- | --- | --- | --- | --- |
| Na–O | 2 | 2.201 | 0.0000 | 0.0046 | 0.0075 | 2.197 to 2.205 | 0.0074 to 0.0076 |
| Cl–O from 2.79 Å | 2 | 2.800 | 0.0000 | 0.0037 | 0.0057 | 2.795 to 2.806 | 0.0056 to 0.0058 |
| Cl–O from 3.04 Å | 12 | 3.124 | 0.0025 | 0.0052 | 0.0112 | 3.042 to 3.198 | 0.0107 to 0.0121 |
| Cr–O | 4 | 1.847 | 0.0000 | 0.0023 | 0.0026 | 1.841 to 1.852 | 0.0026 to 0.0027 |
| Na–Cl | 14 | 3.059 | 0.0528 | 0.0110 | 0.0541 | 2.723 to 3.454 | 0.0135 to 0.0823 |
| Cr–Cl | 32 | 2.365 | 0.0014 | 0.0027 | 0.0047 | 2.320 to 2.465 | 0.0039 to 0.0066 |

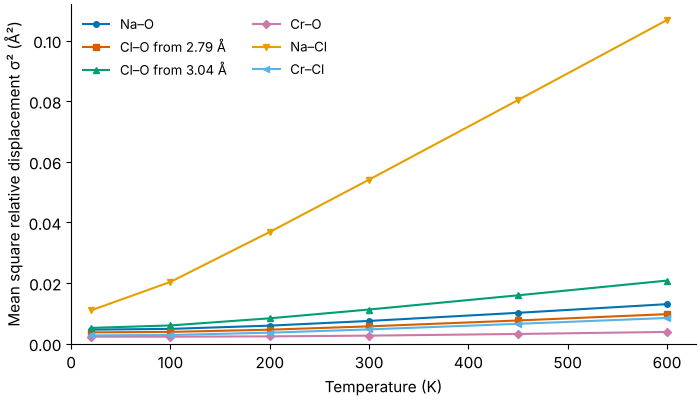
The mean σ² of each kind of near contact in S54. A stiff bond has a small value that rises slowly.

#### Pair distribution

Every pair within 13.5 Å adds a Gaussian of variance σ² at its distance. With ρᵢⱼ(r) the pairs of two elements per Å and per atom, each counted from both of its atoms, ρ the atoms per Å³ and w an element's weight, G(r) = Σ wᵢ·wⱼ·ρᵢⱼ(r)/(⟨w⟩²·r) − 4πr·ρ. Here ρ = 1/20.763. For X-rays w is taken as the atomic number, and for neutrons it is the natural element's scattering length in pymatgen's table. At 300 K, in 1/Å²:

| r (Å) | X-rays | neutrons |
| --- | --- | --- |
| 1.20 | −0.73 | −0.73 |
| 1.30 | −0.79 | −0.79 |
| 1.40 | −0.85 | −0.85 |
| 1.50 | −0.91 | −0.91 |
| 1.60 | −0.97 | −0.97 |
| 1.70 | −1.01 | −1.02 |
| 1.80 | −0.54 | −0.76 |
| 1.90 | −0.69 | −0.87 |
| 2.00 | −1.19 | −1.20 |
| 2.10 | −1.21 | −1.20 |
| 2.20 | −0.60 | −0.91 |
| 2.30 | 4.31 | 1.32 |
| 2.40 | 4.62 | 1.40 |
| 2.50 | −0.05 | −0.80 |
| 2.60 | −1.27 | −1.35 |
| 2.70 | −1.33 | −1.26 |
| 2.80 | −1.26 | −1.08 |
| 2.90 | −1.31 | −1.16 |
| 3.00 | −0.74 | −0.62 |
| 3.10 | 0.22 | 1.04 |
| 3.20 | 0.82 | 2.82 |
| 3.30 | 1.36 | 3.60 |
| 3.40 | 1.86 | 3.60 |
| 3.50 | 1.94 | 2.67 |
| 3.60 | 0.71 | 1.18 |
| 3.70 | −0.71 | −0.10 |
| 3.80 | −1.29 | −0.80 |
| 3.90 | −1.22 | −1.00 |
| 4.00 | −0.78 | −0.91 |
| 4.10 | −0.42 | −0.77 |
| 4.20 | −0.12 | −0.57 |
| 4.30 | −0.05 | −0.58 |
| 4.40 | −0.54 | −1.07 |
| 4.50 | −0.95 | −1.29 |
| 4.60 | −0.58 | −0.49 |
| 4.70 | −0.18 | 0.25 |
| 4.80 | −0.90 | −0.85 |
| 4.90 | −1.36 | −1.61 |
| 5.00 | −1.35 | −1.64 |
| 5.10 | −1.19 | −1.54 |
| 5.20 | −0.65 | −1.24 |
| 5.30 | 0.47 | −0.60 |
| 5.40 | 1.32 | 0.07 |
| 5.50 | 1.34 | 0.55 |
| 5.60 | 1.23 | 1.06 |
| 5.70 | 1.45 | 1.74 |
| 5.80 | 1.64 | 2.39 |
| 5.90 | 1.69 | 2.71 |
| 6.00 | 1.73 | 2.51 |
| 6.10 | 1.15 | 1.62 |
| 6.20 | −0.13 | 0.31 |
| 6.30 | −1.19 | −0.74 |
| 6.40 | −1.68 | −1.29 |
| 6.50 | −1.84 | −1.48 |
| 6.60 | −1.69 | −1.39 |
| 6.70 | −1.08 | −0.96 |
| 6.80 | −0.25 | −0.37 |
| 6.90 | 0.29 | 0.01 |
| 7.00 | 0.33 | 0.02 |
| 7.10 | 0.07 | −0.11 |
| 7.20 | −0.10 | −0.10 |
| 7.30 | 0.07 | 0.05 |
| 7.40 | 0.49 | 0.32 |
| 7.50 | 0.79 | 0.58 |
| 7.60 | 0.83 | 0.61 |
| 7.70 | 0.93 | 0.54 |
| 7.80 | 1.08 | 0.41 |
| 7.90 | 0.96 | 0.08 |
| 8.00 | 0.48 | −0.45 |

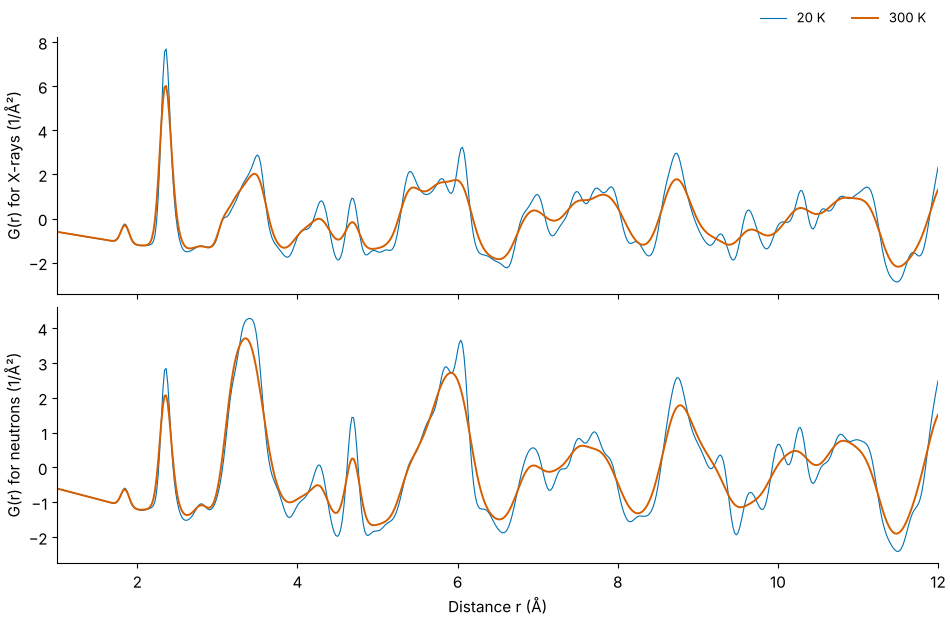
The reduced pair distribution function of S54 at 20 and 300 K, weighted for X-rays and for neutrons. The peaks' widths come from harmonic vibration alone, with no instrument's blur.

#### Kinetic energies and isotopes

An atom's kinetic energy K is half of its share of every mode's energy, and its mean force constant is its mass times its mean square angular frequency. K exceeds the classical 3kT/2 by an amount that, when hot, goes as the force constant over the mass, so among one element's sites the stiffest draws the heavy isotopes most. Modes too soft to count elsewhere are given their classical energy here. For a nominal isotope one unit heavier than the element's mean mass m, whether or not it has one, ln β = (K/kT − 3/2)/(m + 1), to first order in the mass. For the first site below at 300 K that is (54.622/25.852 − 1.5)/(16.00 + 1) = 36.05×10⁻³. Between two phases at equilibrium the difference of their 1000 ln β is the vibrational part of the fractionation, per thousand. In the heaviest elements the nucleus's size matters more.

| Element | Atoms | Nearest neighbour (Å) | K at 20 K (meV) | K at 300 K | K at 600 K | Force constant (N/m) | 1000 ln β at 300 K | At 600 K |
| --- | --- | --- | --- | --- | --- | --- | --- | --- |
| O | 1 | 1.842 | 41.664 | 54.622 | 86.189 | 226 | 36.05 | 9.82 |
| O | 1 | 1.841 | 41.712 | 54.688 | 86.230 | 227 | 36.20 | 9.87 |
| Na | 1 | 2.197 | 12.431 | 40.606 | 78.489 | 34 | 2.95 | 0.75 |
| Na | 1 | 2.205 | 12.451 | 40.570 | 78.469 | 34 | 2.89 | 0.74 |
| Cl | 1 | 2.349 | 18.362 | 42.093 | 79.246 | 96 | 3.52 | 0.90 |
| Cl | 1 | 2.355 | 18.926 | 42.326 | 79.368 | 103 | 3.76 | 0.96 |
| Cl | 1 | 2.320 | 18.483 | 42.153 | 79.279 | 98 | 3.58 | 0.91 |
| Cl | 1 | 2.352 | 19.037 | 42.341 | 79.375 | 103 | 3.78 | 0.97 |
| Cl | 1 | 2.364 | 18.707 | 42.218 | 79.311 | 99 | 3.65 | 0.93 |
| Cl | 1 | 2.337 | 19.226 | 42.499 | 79.459 | 108 | 3.95 | 1.01 |
| Cl | 1 | 2.326 | 19.677 | 42.691 | 79.560 | 114 | 4.15 | 1.06 |
| Cl | 1 | 2.332 | 19.582 | 42.727 | 79.581 | 115 | 4.19 | 1.07 |
| Cl | 1 | 2.350 | 18.124 | 41.986 | 79.191 | 92 | 3.40 | 0.87 |
| Cl | 1 | 2.381 | 18.305 | 42.039 | 79.218 | 94 | 3.46 | 0.88 |
| Cl | 1 | 2.362 | 18.821 | 42.273 | 79.340 | 101 | 3.71 | 0.95 |
| Cl | 1 | 2.323 | 18.442 | 42.136 | 79.270 | 97 | 3.56 | 0.91 |
| Cl | 1 | 2.362 | 18.661 | 42.219 | 79.312 | 99 | 3.65 | 0.93 |
| Cl | 1 | 2.337 | 19.422 | 42.621 | 79.525 | 112 | 4.08 | 1.04 |
| Cl | 1 | 2.356 | 19.090 | 42.376 | 79.393 | 104 | 3.82 | 0.97 |
| Cl | 1 | 2.344 | 19.017 | 42.379 | 79.396 | 104 | 3.82 | 0.98 |
| Cr | 1 | 2.323 | 23.884 | 44.411 | 80.462 | 242 | 4.11 | 1.06 |
| Cr | 1 | 1.852 | 24.434 | 44.862 | 80.732 | 266 | 4.44 | 1.16 |
| Cr | 1 | 2.320 | 23.752 | 44.349 | 80.429 | 239 | 4.07 | 1.05 |
| Cr | 1 | 1.841 | 24.502 | 44.929 | 80.773 | 270 | 4.49 | 1.17 |
| Cr | 1 | 1.852 | 24.456 | 44.870 | 80.736 | 266 | 4.45 | 1.16 |
| Cr | 1 | 1.842 | 24.437 | 44.887 | 80.749 | 268 | 4.46 | 1.17 |

### Limits

As a test, six supercells were drawn from the harmonic phonons' own distribution of displacements, with zero-point motion. This is the rms force that the harmonic constants miss in them, as a share of the whole, at the first of 100, 300 and 600 K where it passes 40%. A large share need not shift an element's mean frequency much.

| T (K) | All atoms of S54 | O | Na | Cl | Cr |
| --- | --- | --- | --- | --- | --- |
| 300 | 25% | 21% | 58% | 26% | 22% |
| 600 | 43% | 27% | 85% | 45% | 30% |

The motion is harmonic, so the peaks are symmetric. These values have no error bar of their own. The potential has no spins, so magnetic order, its heat capacity and its coupling to the lattice are left out. In S54 43% of the rms force at 600 K isn't harmonic, so its values at that temperature and above are rough. For Na in S54 58% of the rms force isn't harmonic at 300 K, so that element's motion is rough from there. No separate long-range electric term is added to the phonons, so the splitting of longitudinal from transverse optical modes is missing at Γ and rough near it. A shell ends at the widest gap in its distances that begins within 1.35 times the shortest. For loose contacts a small change of structure can move that end far, so their counts and means can't be compared between polymorphs. The Cl–O contacts stop at 3.198 Å, and the next is at 3.939 Å.
